# Simulated properties of CoSn4S2N2O12, polymorph S40

The nominal charges in CoSn4S2N2O12 are Co +2, Sn +4, S +6, N -3 and O -2. A structure search gave the polymorphs and their orderings their names. “The learned potential” is the interatomic potential of that search. Our DFT code, like VASP, is a plane-wave DFT code. r²SCAN+EpsX is a hybrid whose share of exact exchange is set by the crystal's calculated ε∞. These logs supplement a report on the compound, whose other calculations supply the inputs that aren't derived here.

S40, an ordered state, as relaxed in r²SCAN+rVV10 with no U, in fractional coordinates:
P1; a 4.687, b 6.413, c 20.411, α 97.5, β 91.8, γ 90.0
Co 0.711 0.775 0.372
Co 0.713 0.314 0.371
Sn 0.206 0.398 0.023
Sn 0.715 0.197 0.141
Sn 0.241 0.496 0.256
Sn 0.685 0.093 0.904
Sn 0.199 0.898 0.023
Sn 0.715 0.699 0.141
Sn 0.238 0.999 0.264
Sn 0.685 0.605 0.904
S 0.004 0.044 0.373
S 0.959 0.779 0.740
S 0.222 0.570 0.434
S 0.195 0.308 0.809
N 0.844 0.117 0.535
N 0.984 0.143 0.579
N 0.531 0.626 0.588
N 0.345 0.687 0.616
O 0.510 0.368 0.949
O 0.996 0.131 0.978
O 0.413 0.165 0.066
O 0.507 0.464 0.179
O 0.467 0.273 0.296
O 0.007 0.233 0.220
O 0.403 0.757 0.434
O 0.467 0.752 0.296
O 0.814 0.579 0.728
O 0.355 0.125 0.832
O 0.996 0.629 0.978
O 0.917 0.330 0.860
O 0.413 0.667 0.066
O 0.921 0.430 0.098
O 0.917 0.930 0.099
O 0.507 0.966 0.184
O 0.006 0.589 0.482
O 0.007 0.729 0.220
O 0.404 0.383 0.434
O 0.034 0.541 0.364
O 0.799 0.961 0.726
O 0.355 0.512 0.832
O 0.478 0.867 0.949
O 0.847 0.829 0.857
Co has 3 O at 1.89–2.13 Å; Sn has 5 or 6 O at 1.99–2.41 Å; S has 0 to 4 O at 1.42–1.68 Å; N–N contacts of 1.10 Å.
By those neighbours, the Co polyhedra share corners with one another and form isolated groups; the Sn polyhedra share corners and edges with one another and form sheets; no two S share an anion. All the bonds between cations and anions together form isolated groups and sheets.

A calculation below may use another cell or other axes, or relax the structure again.

## Magnetism of CoSn4S2N2O12, polymorph S40

These runs look for the magnetic ground state. They fix a Hubbard U, try several fillings of the open shells, and go on to compare spin orders where there are any to compare.

Starting structure, polymorph S40, as r²SCAN+rVV10 relaxed it
atoms  volume (Å³ an atom)
42     14.474

Our DFT code, linear response in r²SCAN+U, polymorph S40, in a first state, with U in = Co 4.0 eV, cell repeated 2×1×1
Crystal: 84 atoms, lattice volume = 1215.829 Å³
Co (atom 32 and its equivalents): n₀ = 7.2378, χ₀ = -0.0844 eV⁻¹, χ = -0.0609 eV⁻¹, U = 4.572 eV
Co (atom 33 and its equivalents): n₀ = 7.2378, χ₀ = -0.0844 eV⁻¹, χ = -0.0608 eV⁻¹, U = 4.575 eV

Our DFT code, linear response in r²SCAN+U, polymorph S40, in the lowest state of the search below, with U in = Co 4.57 eV, cell repeated 2×1×1
Crystal: 84 atoms, lattice volume = 1215.829 Å³
Co (atom 32 and its equivalents): n₀ = 7.2247, χ₀ = -0.0771 eV⁻¹, χ = -0.0571 eV⁻¹, U = 4.535 eV
Co (atom 33 and its equivalents): n₀ = 7.2248, χ₀ = -0.0771 eV⁻¹, χ = -0.0571 eV⁻¹, U = 4.539 eV

U by element, polymorph S40. The U used comes from the state before the last search, as the mean over that element's sites, and the last column is how far it moves when recalculated in that search's lowest state
element  U used (eV)  from             change (eV)
Co       4.57         linear response  -0.03

Occupation-matrix control in r²SCAN+U, polymorph S40, Co with 7 electrons: 12 of 12 starts converged (the shell has 10 high-spin fillings), and the lowest 10 are listed
start                            above lowest (eV an ion)  gap (eV)  moments (μB)
↑ z2 xz yz x2-y2 xy, ↓ z2 x2-y2  0.0000                    1.45      Co +2.47,+2.47
↑ z2 xz yz x2-y2 xy, ↓ z2 xz     0.0000                    1.45      Co +2.47,+2.47
↑ z2 xz yz x2-y2 xy, ↓ xz xy     0.0000                    1.45      Co +2.47,+2.47
↑ z2 xz yz x2-y2 xy, ↓ xz yz     0.0000                    1.45      Co +2.47,+2.47
↑ z2 xz x2-y2 xy, ↓ z2 x2-y2 xy  0.0000                    1.45      Co +2.47,+2.47
↑ z2 xz yz x2-y2 xy, ↓ x2-y2 xy  0.0001                    1.45      Co +2.47,+2.47
↑ z2 xz yz x2-y2 xy, ↓ z2 xy     0.3040                    1.47      Co +2.48,+2.48
↑ z2 xz yz x2-y2 xy, ↓ z2 yz     0.3994                    1.50      Co +2.48,+2.48
↑ z2 xz yz x2-y2 xy, ↓ yz x2-y2  0.3999                    1.49      Co +2.48,+2.48
↑ z2 xz yz x2-y2 xy, ↓ xz x2-y2  0.5278                    1.23      Co +2.50,+2.50

Our DFT code, U-ramping in r²SCAN+U, polymorph S40 (some columns)
ramp step   1: up U = 0.0000 eV  F+E_penalty+E_count = -77374.94975329 eV  (n_scf = 45, accepted)
ramp step   2: up U = 0.2500 eV  F+E_penalty+E_count = -77374.83360700 eV  (n_scf = 17, accepted)
ramp step   3: up U = 0.5000 eV  F+E_penalty+E_count = -77374.72107595 eV  (n_scf = 17, accepted)
ramp step   4: up U = 1.0000 eV  F+E_penalty+E_count = -77374.50584416 eV  (n_scf = 20, accepted)
ramp step   5: up U = 1.5000 eV  F+E_penalty+E_count = -77374.30242024 eV  (n_scf = 20, accepted)
ramp step   6: up U = 2.2500 eV  F+E_penalty+E_count = -77374.01691290 eV  (n_scf = 23, accepted)
ramp step   7: up U = 3.0000 eV  F+E_penalty+E_count = -77373.75246325 eV  (n_scf = 22, accepted)
ramp step   8: up U = 3.7500 eV  F+E_penalty+E_count = -77373.50694425 eV  (n_scf = 23, accepted)
ramp step   9: up U = 4.5000 eV  F+E_penalty+E_count = -77373.27866184 eV  (n_scf = 25, accepted)
ramp step  10: up U = 4.5700 eV  F+E_penalty+E_count = -77373.25818218 eV  (n_scf = 15, accepted)

The routes to the ground state at that U, polymorph S40. Each is named for its start, which the run is free to leave. The fillings tried have the nominal charge's count of electrons, or one within an electron of it. Where none of them beat the state that the search began with, an element's lowest filling is that state's
route                          E (eV)        gap (eV)  moments (μB)
lowest of all                  -77373.28859  1.574     Co +2.46,-2.46
each element's lowest filling  -77373.25813  1.453     Co +2.47,+2.47
Our code's search              -77373.28859  1.574     Co +2.46,-2.46
U-ramping                      -77373.25818  1.454     Co +2.47,+2.47

Unlike fillings after relaxation of the cell and atoms in r²SCAN+U+D4, polymorph S40. The spin orders are calculated on filling 1
state      atoms  volume (Å³ an atom)  space group  E (eV)        gap (eV)  moments (μB)
filling 1  42     14.234               P1           -77376.9345   1.539     Co +2.51,+2.51
filling 2  42     14.233               P1           -77375.94247  1.537     Co +2.51,+0.96

The same in HSE06+D4, polymorph S40
state      E (eV)        gap (eV)  moments (μB)
filling 1  -77234.72099  2.067     Co +2.48,+2.48
filling 2  -77234.70443  1.996     Co +2.48,+2.47

The primitive cell to which the supercells and wavevectors below refer, and its spins, polymorph S40
a =   4.6828  -0.0030   0.1535  (Å; length 4.685)
b =  -0.0098   6.4079   0.4136  (Å; length 6.421)
c =   0.0422  -1.3733  19.8353  (Å; length 19.883)
element  fractional position   moment (μB)
Co       0.6318 0.6892 0.3796  +2.51
Co       0.6316 0.2211 0.3797  +2.51

Collinear spin orders in r²SCAN+U, polymorph S40: the lowest 11 of 11, each against parallel spins in its own supercell (rows of the matrix on the primitive cell)
supercell    spins  above parallel (meV a primitive cell)  gap (eV)
101/010/002  uddu   -23.580                                1.61
100/010/001  ud     -22.870                                1.58
101/011/002  uddu   -15.780                                1.56
100/011/002  uddu   -14.942                                1.57
101/011/002  uuud   -11.882                                1.47
101/010/002  uuud   -11.851                                1.54
100/011/002  uuud   -11.484                                1.47
100/010/002  uuud   -11.434                                1.52
101/011/002  uudd   -8.976                                 1.48
100/011/002  uudd   -8.191                                 1.47
101/010/002  uudd   -1.020                                 1.57

The order that is called the lowest from here on, polymorph S40
uddu in 101/010/002

Heisenberg fit, E = −Σ J s·s′ over pairs of unit spins within 13.5 Å, polymorph S40: 11 orders, rms energy 14.284 meV, rms miss of an order that is left out 0.055 meV
pair   distance (Å)  pairs a cell  J (meV)         error (meV)
Co–Co  3.01–3.01     1             -7.370          0.051
Co–Co  3.42–3.42     1             -3.982          0.051
Co–Co  4.69–4.69     2             -0.209          0.004
Co–Co  5.57–5.57     2             -0.015          0.017
Co–Co  5.80–5.80     2             -0.022          0.017
Co–Co  6.42–6.42     2             -0.026          0.034
Co–Co  7.95–7.95     4             -0.004          0.002
Co–Co  9.37–9.37     2             not determined
Co–Co  9.43–9.43     1             not determined
Co–Co  9.84–9.84     3             not determined
Co–Co  9.97–9.97     2             not determined
Co–Co  10.53–10.53   2             not determined
Co–Co  10.89–10.90   2             not determined
Co–Co  11.36–11.36   4             not determined
Co–Co  12.84–12.84   2             not determined
Co–Co  13.29–13.29   2             not determined

Our DFT code, HSE06, polymorph S40, the lowest order, run in supercell 101/010/002
Crystal: 84 atoms, lattice volume = 1195.635 Å³
Magnetization: 0.0000 μB (334.0000 up, 334.0000 down)
Absolute magnetization: 11.7357 μB (∫|ρ↑−ρ↓|, with the PAW one-centre terms)
E sigma→0 (E₀):  -154453.503099 eV

Our DFT code, HSE06, polymorph S40, a rival (ud in 100/010/001), run in supercell 101/010/002
Crystal: 84 atoms, lattice volume = 1195.635 Å³
Magnetization: 0.0000 μB (334.0000 up, 334.0000 down)
Absolute magnetization: 11.6637 μB (∫|ρ↑−ρ↓|, with the PAW one-centre terms)
E sigma→0 (E₀):  -154453.500441 eV

That rival above the lowest order, polymorph S40. It is the closest among the orders that fit one supercell with the lowest, kept their moments before the hybrid and differ from it in the fitted pairs' alignments. The hybrid's difference is rounded to a hundredth of a meV
functional  meV a primitive cell
r²SCAN+U    0.711
HSE06       1.330

Classical Monte Carlo on the fitted couplings, without anisotropy, polymorph S40. Those that aren't determined keep the damped fit's own values. The order parameter m is the root of the spins' share in their strongest wavevector, and the other columns are the largest cell's. χ is from the net moment's mean square with nothing subtracted, so in a cell with a net moment it grows with the cell
T (K)  m, 320 spins  m, 1536 spins  m, 4224 spins  C (k_B a spin)  χ (μB/T a spin)  net moment / saturation  wavevector
1.62   0.839         0.654          0.601          0.92            0.0112           0.002                    0.5 0 0.167
2.01   0.815         0.780          0.617          1.00            0.0107           0.002                    0.5 0 0.167
2.66   0.713         0.616          0.661          1.09            0.01             0.002                    0.5 0 0.167
3.54   0.682         0.600          0.595          1.08            0.0103           0.002                    0.5 0 0.167
4.69   0.675         0.528          0.453          1.06            0.0107           0.003                    0.5 0 0.167
5.8    0.611         0.501          0.453          1.14            0.012            0.003                    0.5 0 0.167
7.7    0.515         0.396          0.308          1.01            0.0114           0.004                    0.5 0 0.167
10     0.432         0.292          0.208          1.41            0.01             0.004                    0.5 0 0.167
12.6   0.358         0.212          0.148          1.21            0.0108           0.004                    0.455 0 0.167
16.8   0.291         0.159          0.104          0.92            0.0118           0.005                    0.409 0 0
20.7   0.251         0.136          0.089          1.03            0.013            0.006                    0.455 0 0.333

Peaks in that Monte Carlo, polymorph S40
spins  peak of m's variance (K)  maximum of smoothed C (K)  its height (k_B a spin)
320    0.99                      12.6                       1.24
1536   5.94                      7.7                        1.30
4224   5.07                      8.87                       1.32
peak of m's variance for 8 sets of couplings drawn from the fit's errors, each cooled through half as many temperatures, 320 spins (K): 4.62, 7.51, 4.27, 3.88, 3.88, 4.58, 7.14, 4.58
their standard deviation (K): 1.43
m at the lowest temperature (0.922 K), from the smallest cell to the largest: 0.789, 0.828, 0.604
the largest cell's strongest wavevector at the 27 temperatures below the peak: 0.5 0 0.167 at 18; 0.5 0 0.5 at 5; 0.5 0 0.333 at 4
its highest m there: 0.674, too low to establish an order with one wavevector

The lowest order after its own relaxation in r²SCAN+U+D4, polymorph S40. A supercell has its own k-mesh, so this energy doesn't compare with the primitive cell's
state         atoms  volume (Å³ an atom)  space group  E (eV)         gap (eV)  moments (μB)
lowest order  84     14.239               P1           -154753.92334  1.605     Co +2.50,-2.50,-2.50,+2.50



Our DFT code, the lowest of the runs with spin–orbit coupling, polymorph S40. Fully relativistic potentials give this energy a zero of its own.
r²SCAN+U gives a shell that isn't half full too little orbital moment, in an f shell by several times, so its orbital and total moments here are unreliable
Magnetization: |M| = 0.0000 μB,  M = (-0.0000, +0.0000, -0.0000) μB
E sigma→0 (E₀):  -154573.744798 eV
--- Hubbard shell moments (per corrected site; Tr N in electrons; μ in μ_B) ---
  shell 0 (Co): Tr N=7.2140  μ_S=(+0.7347, +0.1751, -2.6246)  μ_L=(+0.0252, +0.0111, -0.0929)  μ=(+0.7599, +0.1862, -2.7175)
  shell 1 (Co): Tr N=7.2140  μ_S=(-0.7347, -0.1750, +2.6247)  μ_L=(-0.0252, -0.0013, +0.0936)  μ=(-0.7599, -0.1763, +2.7182)
  shell 2 (Co): Tr N=7.2140  μ_S=(-0.7347, -0.1751, +2.6246)  μ_L=(-0.0252, -0.0111, +0.0929)  μ=(-0.7599, -0.1862, +2.7175)
  shell 3 (Co): Tr N=7.2140  μ_S=(+0.7347, +0.1750, -2.6247)  μ_L=(+0.0252, +0.0013, -0.0936)  μ=(+0.7599, +0.1763, -2.7182)

Our DFT code, high-frequency dielectric tensor by linear response in HSE06, polymorph S40, and the hybrid's share of exact exchange
  3.212   -0.001   -0.004
 -0.001    3.481    0.044
 -0.004    0.044    2.788
3 / trace = 3 / 9.480 = 0.316
Our DFT code warned that the k-mesh looks too coarse for this response.

On the structure relaxed in r2SCAN+EpsX+D4, polymorph S40 (84 atoms, Pm, 13.882 Å³ an atom). The gaps are between the points of a coarse k-mesh, and so are upper limits
method and order                E (eV)         gap (eV)  net moment (μB)  moments (μB)
r2SCAN+EpsX+D4, lowest order    -154718.84256  3.861     0.0              Co +2.52,-2.52,-2.52,+2.52
r2SCAN+EpsX+D4, parallel spins  -154718.79365  3.858     12.0             Co +2.53,+2.53,+2.53,+2.53
HSE06+D4, lowest order          -154469.47415  2.185     0.0              Co +2.45,-2.45,-2.45,+2.45

The lowest order's own cell after that relaxation, and its moments over 0.3 μB, polymorph S40
a =  -0.0100   6.3340   0.4205  (Å; length 6.348)
b =  -9.2546   0.0051  -0.2937  (Å; length 9.259)
c =  -4.6129  -1.3315  19.6572  (Å; length 20.235)
element  fractional position   moment (μB)
Co       0.6860 0.9972 0.3791  +2.52
Co       0.2190 0.9972 0.3791  -2.52
Co       0.6860 0.4972 0.3791  -2.52
Co       0.2190 0.4972 0.3791  +2.52

### Limits

An order is the lowest only among the collinear ones that were tried, and on the one state of the open shells that they started from. Any temperature is for classical spins with fitted couplings. For an open f shell that isn't half filled, those leave out the shell's large anisotropy, and the temperature is no prediction.

## Charges and bonding of CoSn4S2N2O12 in polymorph S40

It is one ordered structure, in space group P1.

Bader's analysis divides space at the surfaces across which the electron density has no gradient, so that each nucleus has a basin. The basins were found in the density of all electrons, rebuilt from the projector-augmented waves, with the weights of Yu and Trinkle in critic2. The smooth valence density was then added up in them, since a grid can't resolve the cusps at the nuclei.

The cell has 42 atoms, and these vectors in Å, which fix the axes x, y and z and all fractional coordinates: a₁ = (4.6868, 0.0004, -0.0004); a₂ = (-0.0025, 6.4132, -0.0008); a₃ = (-0.6222, -2.6730, 20.2255). The density is that of r²SCAN+rVV10 in VASP at 600 eV, on a 4×3×1 mesh of k-points, and is tabulated on a grid of 80×108×360 points. A Hubbard U − J of 2.4 eV on the d shell of Co is added, as calculated in VASP for this composition, chosen within the range tried to match HSE06's moment, and the structure is kept as it was relaxed, without a U and with the relaxation's own spins. The spins are in the lowest collinear order that was found for a cell of 42 atoms, with opposed sublattices.

```
       N       E                     dE             d eps       ncg     rms          rms(c)
DAV:   1     0.116626142041E+05    0.11663E+05   -0.69398E+04  9408   0.101E+04
DAV:   2     0.518966544593E+04   -0.64729E+04   -0.53739E+04  6288   0.243E+03
DAV:   3     0.145248604644E+04   -0.37372E+04   -0.34849E+04  7816   0.859E+02
DAV:   4     0.604888980165E+02   -0.13920E+04   -0.12877E+04 11344   0.750E+02
DAV:   5    -0.390411718617E+03   -0.45090E+03   -0.40922E+03 11432   0.601E+02
DAV:   6    -0.566422811831E+03   -0.17601E+03   -0.16485E+03 11632   0.398E+02    0.740E+01
DAV:   7    -0.485784851997E+03    0.80638E+02   -0.57247E+02 11624   0.343E+02    0.493E+01
DAV:   8    -0.484993894533E+03    0.79096E+00   -0.10020E+02 11304   0.181E+02    0.389E+01
DAV:   9    -0.484504184168E+03    0.48971E+00   -0.89870E+01 11632   0.190E+02    0.180E+01
DAV:  10    -0.485212271295E+03   -0.70809E+00   -0.22316E+01 11552   0.607E+01    0.219E+01
DAV:  11    -0.485486647664E+03   -0.27438E+00   -0.19914E+00 11360   0.193E+01    0.299E+01
DAV:  12    -0.484757483247E+03    0.72916E+00   -0.52705E+00 11368   0.412E+01    0.690E+00
DAV:  13    -0.484881352982E+03   -0.12387E+00   -0.12408E+00 11360   0.850E+00    0.557E+00
DAV:  14    -0.484890559179E+03   -0.92062E-02   -0.85663E-02 11584   0.284E+00    0.502E+00
DAV:  15    -0.484904077516E+03   -0.13518E-01   -0.28686E-02 11408   0.411E+00    0.347E+00
DAV:  16    -0.484913286927E+03   -0.92094E-02   -0.45530E-02 11560   0.608E+00    0.188E+00
DAV:  17    -0.484910260585E+03    0.30263E-02   -0.20062E-02 11512   0.279E+00    0.117E+00
DAV:  18    -0.484912128036E+03   -0.18675E-02   -0.56975E-03 11648   0.134E+00    0.837E-01
DAV:  19    -0.484912147683E+03   -0.19646E-04   -0.10719E-02 11512   0.353E+00    0.219E-01
DAV:  20    -0.484913389187E+03   -0.12415E-02   -0.10025E-02 11648   0.143E+00    0.356E-01
DAV:  21    -0.484913772026E+03   -0.38284E-03   -0.12964E-03 11648   0.626E-01    0.369E-01
DAV:  22    -0.484915235635E+03   -0.14636E-02   -0.20488E-03 11120   0.167E+00    0.298E-01
DAV:  23    -0.484915942739E+03   -0.70710E-03   -0.22147E-03 10336   0.167E+00    0.249E-01
DAV:  24    -0.484916266065E+03   -0.32333E-03   -0.13287E-03 11424   0.611E-01    0.102E-01
DAV:  25    -0.484916427866E+03   -0.16180E-03   -0.21587E-04  8208   0.243E-01    0.671E-02
DAV:  26    -0.484916716377E+03   -0.28851E-03   -0.39718E-04  7760   0.627E-01    0.495E-02
DAV:  27    -0.484916858173E+03   -0.14180E-03   -0.24167E-04  6728   0.412E-01    0.891E-02
DAV:  28    -0.484916931442E+03   -0.73269E-04   -0.13562E-04  6256   0.247E-01    0.101E-01
DAV:  29    -0.484916966210E+03   -0.34768E-04   -0.63004E-05  5272   0.218E-01    0.794E-02
DAV:  30    -0.484916995164E+03   -0.28954E-04   -0.10664E-04  5264   0.310E-01    0.627E-02
DAV:  31    -0.484917012168E+03   -0.17004E-04   -0.15515E-04  6032   0.108E-01    0.337E-02
DAV:  32    -0.484917015565E+03   -0.33970E-05   -0.46626E-05  5400   0.749E-02
   1 F= -.48491702E+03 E0= -.48491702E+03  d E =-.991908E-58  mag=     0.0000
```

This is critic2's table, with the atoms in order of atomic number. Volumes are in bohr³, each of 0.14818 Å³. The last column has the valence electrons in each basin, and the columns cp, ncp and mult, which label the sites, aren't used. Nor are Pop and Lap, the sums of the whole density and its Laplacian, which the cusps spoil.

```
* Integrated atomic properties
# Integrable properties 1 to 4
# Id   cp   ncp   Name  Z   mult     Volume            Pop             Lap          electrons
  1    1    1      N    7   --   1.49228110E+02  7.01241220E+00  2.29539289E-01  5.03230783E+00
  2    2    2      N    7   --   1.87397649E+02  6.95452934E+00  5.85929636E-02  4.96914642E+00
  3    3    3      N    7   --   1.42551572E+02  6.94262139E+00  1.25374080E-02  4.95900312E+00
  4    4    4      N    7   --   1.48003246E+02  7.02715662E+00  9.09836727E-03  5.03851960E+00
  5    5    5      O    8   --   8.54386694E+01  9.29529118E+00  1.11861626E-02  7.28195450E+00
  6    6    6      O    8   --   8.83705122E+01  9.31364942E+00 -3.29062063E-02  7.29930169E+00
  7    7    7      O    8   --   8.71747737E+01  9.34580363E+00 -1.75041554E-02  7.29912612E+00
  8    8    8      O    8   --   8.49706405E+01  9.29320943E+00  3.87284522E-02  7.30793560E+00
  9    9    9      O    8   --   8.59649876E+01  9.24017235E+00  6.29445360E-02  7.27086817E+00
  10   10   10     O    8   --   9.08433855E+01  9.26575850E+00  2.26228443E-02  7.28119151E+00
  11   11   11     O    8   --   1.09143069E+02  9.31114034E+00 -2.17566602E-02  7.32238876E+00
  12   12   12     O    8   --   8.60477368E+01  9.25265605E+00  1.88719789E-01  7.27062208E+00
  13   13   13     O    8   --   1.53886454E+02  9.22597148E+00  1.60785293E-02  7.22260131E+00
  14   14   14     O    8   --   1.02257829E+02  9.26228078E+00  6.52186434E-01  7.29049190E+00
  15   15   15     O    8   --   8.83720137E+01  9.31382647E+00 -4.53829000E-03  7.29894955E+00
  16   16   16     O    8   --   8.71293131E+01  9.20063853E+00  3.07245003E-03  7.22557637E+00
  17   17   17     O    8   --   8.71727521E+01  9.35089224E+00 -5.25310807E-02  7.29920754E+00
  18   18   18     O    8   --   8.88246088E+01  9.27559381E+00 -1.26340848E-01  7.30207244E+00
  19   19   19     O    8   --   8.87846207E+01  9.26732119E+00 -1.81621713E-02  7.29728878E+00
  20   20   20     O    8   --   8.83827262E+01  9.28082226E+00 -1.57222105E-01  7.29536154E+00
  21   21   21     O    8   --   1.25787277E+02  9.27039675E+00 -2.72027293E-02  7.29814899E+00
  22   22   22     O    8   --   9.07610659E+01  9.25648441E+00 -2.80245110E-02  7.28069003E+00
  23   23   23     O    8   --   1.07777797E+02  9.30857724E+00 -2.03643051E-01  7.32036450E+00
  24   24   24     O    8   --   7.80611174E+01  9.26894082E+00 -8.59299273E-03  7.27944032E+00
  25   25   25     O    8   --   1.60255199E+02  9.24616617E+00  5.98921192E-02  7.22108104E+00
  26   26   26     O    8   --   1.02798200E+02  9.27180415E+00 -8.05749579E-02  7.28649994E+00
  27   27   27     O    8   --   9.16810668E+01  9.28165273E+00 -8.77643742E-01  7.29903067E+00
  28   28   28     O    8   --   1.01018408E+02  9.15593745E+00 -3.52442705E-02  7.17872202E+00
  29   29   29     S    16  --   1.69997438E+02  1.67545848E+01 -2.13923469E-01  6.87130582E+00
  30   30   30     S    16  --   1.02976682E+02  1.35168162E+01 -9.64337655E-02  3.61528391E+00
  31   31   31     S    16  --   2.70136762E+01  1.20544274E+01  7.95691414E-03  2.26045615E+00
  32   32   32     S    16  --   1.04307598E+02  1.32658558E+01 -2.16957233E-02  3.51615919E+00
  33   33   33     Co   27  --   7.72721426E+01  2.59204183E+01 -3.84646345E-02  1.57347535E+01
  34   34   34     Co   27  --   7.65670263E+01  2.63142933E+01 -8.43053510E-02  1.57332968E+01
  35   35   35     Sn   50  --   6.76151705E+01  4.60545433E+01 -8.69223320E-03  1.14071163E+01
  36   36   36     Sn   50  --   6.72520038E+01  4.64842761E+01  5.20631483E-02  1.14054213E+01
  37   37   37     Sn   50  --   7.11216167E+01  4.57935352E+01  2.24330007E-02  1.14620896E+01
  38   38   38     Sn   50  --   7.01870269E+01  4.60393558E+01  2.02663046E-01  1.14283203E+01
  39   39   39     Sn   50  --   6.68226935E+01  4.74828271E+01 -3.74924606E-02  1.14015545E+01
  40   40   40     Sn   50  --   6.72304023E+01  4.58281103E+01  3.59284609E-02  1.14051173E+01
  41   41   41     Sn   50  --   7.57827699E+01  6.65798598E+01  4.87756595E-01  1.16024080E+01
  42   42   42     Sn   50  --   7.01793902E+01  4.59018281E+01  1.88948984E-02  1.14288225E+01
------------------------------------------------------------------------------------------------
  Sum                            4.10241044E+03  7.48482438E+02  1.56945915E-11  3.33999997E+02
```

critic2 took 11.7 s, reading the grids included, with 16 threads (Intel(R) Xeon(R) Processor).

The basins hold 334.000 of the cell's 334 valence electrons, and fill 607.91 of its 607.91 Å³. An atom's charge is the valence count that the calculation gives it, less the electrons N in its basin. Its radius is that of a sphere of the basin's volume.

The moments are sums of VASP's spin density in soft-edged spheres round the atoms, as large as can be without overlapping (radii Co 0.86 Å). They miss the spin between the spheres, so they can lie below VASP's projected moments.

| Site | Atoms | Fractional position | Valence | N | Charge (e) | Volume (Å³) | Radius (Å) | Moment in a sphere (μB) |
| --- | --- | --- | --- | --- | --- | --- | --- | --- |
| Co1 | 1 | 0.711 0.775 0.372 | 17 | 15.735 | +1.265 | 11.45 | 1.40 | +2.43 |
| Co2 | 1 | 0.713 0.314 0.371 | 17 | 15.733 | +1.267 | 11.35 | 1.39 | -2.43 |
| Sn1 | 1 | 0.206 0.398 0.023 | 14 | 11.407 | +2.593 | 10.02 | 1.34 | 0.00 |
| Sn2 | 1 | 0.715 0.197 0.141 | 14 | 11.405 | +2.595 | 9.97 | 1.33 | 0.00 |
| Sn3 | 1 | 0.241 0.496 0.256 | 14 | 11.462 | +2.538 | 10.54 | 1.36 | 0.00 |
| Sn4 | 1 | 0.685 0.093 0.904 | 14 | 11.428 | +2.572 | 10.40 | 1.35 | 0.00 |
| Sn5 | 1 | 0.199 0.898 0.023 | 14 | 11.402 | +2.598 | 9.90 | 1.33 | 0.00 |
| Sn6 | 1 | 0.715 0.699 0.141 | 14 | 11.405 | +2.595 | 9.96 | 1.33 | 0.00 |
| Sn7 | 1 | 0.238 0.999 0.264 | 14 | 11.602 | +2.398 | 11.23 | 1.39 | 0.00 |
| Sn8 | 1 | 0.685 0.605 0.904 | 14 | 11.429 | +2.571 | 10.40 | 1.35 | 0.00 |
| S1 | 1 | 0.004 0.044 0.373 | 6 | 6.871 | -0.871 | 25.19 | 1.82 | 0.00 |
| S2 | 1 | 0.959 0.779 0.740 | 6 | 3.615 | +2.385 | 15.26 | 1.54 | 0.00 |
| S3 | 1 | 0.222 0.570 0.434 | 6 | 2.260 | +3.740 | 4.00 | 0.98 | 0.00 |
| S4 | 1 | 0.195 0.308 0.809 | 6 | 3.516 | +2.484 | 15.46 | 1.55 | 0.00 |
| N1 | 1 | 0.844 0.117 0.535 | 5 | 5.032 | -0.032 | 22.11 | 1.74 | 0.00 |
| N2 | 1 | 0.984 0.143 0.579 | 5 | 4.969 | +0.031 | 27.77 | 1.88 | 0.00 |
| N3 | 1 | 0.531 0.626 0.588 | 5 | 4.959 | +0.041 | 21.12 | 1.71 | 0.00 |
| N4 | 1 | 0.345 0.687 0.616 | 5 | 5.038 | -0.038 | 21.93 | 1.74 | 0.00 |
| O1 | 1 | 0.510 0.368 0.949 | 6 | 7.282 | -1.282 | 12.66 | 1.45 | 0.00 |
| O2 | 1 | 0.996 0.131 0.978 | 6 | 7.299 | -1.299 | 13.10 | 1.46 | 0.00 |
| O3 | 1 | 0.413 0.165 0.066 | 6 | 7.299 | -1.299 | 12.92 | 1.46 | 0.00 |
| O4 | 1 | 0.507 0.464 0.179 | 6 | 7.308 | -1.308 | 12.59 | 1.44 | 0.00 |
| O5 | 1 | 0.467 0.273 0.296 | 6 | 7.271 | -1.271 | 12.74 | 1.45 | -0.04 |
| O6 | 1 | 0.007 0.233 0.220 | 6 | 7.281 | -1.281 | 13.46 | 1.48 | 0.00 |
| O7 | 1 | 0.403 0.757 0.434 | 6 | 7.322 | -1.322 | 16.17 | 1.57 | +0.02 |
| O8 | 1 | 0.467 0.752 0.296 | 6 | 7.271 | -1.271 | 12.75 | 1.45 | +0.04 |
| O9 | 1 | 0.814 0.579 0.728 | 6 | 7.223 | -1.223 | 22.80 | 1.76 | 0.00 |
| O10 | 1 | 0.355 0.125 0.832 | 6 | 7.290 | -1.290 | 15.15 | 1.54 | 0.00 |
| O11 | 1 | 0.996 0.629 0.978 | 6 | 7.299 | -1.299 | 13.10 | 1.46 | 0.00 |
| O12 | 1 | 0.917 0.330 0.860 | 6 | 7.226 | -1.226 | 12.91 | 1.46 | 0.00 |
| O13 | 1 | 0.413 0.667 0.066 | 6 | 7.299 | -1.299 | 12.92 | 1.46 | 0.00 |
| O14 | 1 | 0.921 0.430 0.098 | 6 | 7.302 | -1.302 | 13.16 | 1.46 | 0.00 |
| O15 | 1 | 0.917 0.930 0.099 | 6 | 7.297 | -1.297 | 13.16 | 1.46 | 0.00 |
| O16 | 1 | 0.507 0.966 0.184 | 6 | 7.295 | -1.295 | 13.10 | 1.46 | 0.00 |
| O17 | 1 | 0.006 0.589 0.482 | 6 | 7.298 | -1.298 | 18.64 | 1.64 | 0.00 |
| O18 | 1 | 0.007 0.729 0.220 | 6 | 7.281 | -1.281 | 13.45 | 1.48 | 0.00 |
| O19 | 1 | 0.404 0.383 0.434 | 6 | 7.320 | -1.320 | 15.97 | 1.56 | -0.02 |
| O20 | 1 | 0.034 0.541 0.364 | 6 | 7.279 | -1.279 | 11.57 | 1.40 | 0.00 |
| O21 | 1 | 0.799 0.961 0.726 | 6 | 7.221 | -1.221 | 23.75 | 1.78 | 0.00 |
| O22 | 1 | 0.355 0.512 0.832 | 6 | 7.287 | -1.287 | 15.23 | 1.54 | 0.00 |
| O23 | 1 | 0.478 0.867 0.949 | 6 | 7.299 | -1.299 | 13.59 | 1.48 | 0.00 |
| O24 | 1 | 0.847 0.829 0.857 | 6 | 7.179 | -1.179 | 14.97 | 1.53 | 0.00 |

For an error bar the charges were found again in r²SCAN+U with lighter settings: 500 eV, a 2×2×1 mesh, a grid of 72×90×288 points and no rVV10.

```
* Integrated atomic properties
# Integrable properties 1 to 4
# Id   cp   ncp   Name  Z   mult     Volume            Pop             Lap          electrons
  1    1    1      N    7   --   1.49001334E+02  6.98421291E+00 -5.66414700E-02  4.99418335E+00
  2    2    2      N    7   --   1.86690212E+02  7.03017267E+00 -6.82061260E-02  5.00684096E+00
  3    3    3      N    7   --   1.43066611E+02  6.98616384E+00 -1.41154779E-01  5.00870904E+00
  4    4    4      N    7   --   1.47276470E+02  6.98621512E+00 -9.52460291E-02  4.98905569E+00
  5    5    5      O    8   --   8.53314265E+01  9.26371795E+00 -8.01764498E-02  7.28134753E+00
  6    6    6      O    8   --   8.83869768E+01  9.29287933E+00  1.51401872E-01  7.30058128E+00
  7    7    7      O    8   --   8.71675940E+01  9.37707810E+00 -1.52940276E-01  7.30042376E+00
  8    8    8      O    8   --   8.48895550E+01  9.27438704E+00 -1.05884299E-01  7.30835082E+00
  9    9    9      O    8   --   8.59243237E+01  9.23788778E+00  5.76164500E-03  7.26997662E+00
  10   10   10     O    8   --   9.10592109E+01  9.25339657E+00 -1.21832047E-01  7.28422866E+00
  11   11   11     O    8   --   1.09081406E+02  9.50498586E+00 -3.59613170E-01  7.31623695E+00
  12   12   12     O    8   --   8.59937290E+01  9.24389743E+00 -1.73115258E-01  7.26944614E+00
  13   13   13     O    8   --   1.53153743E+02  9.20234344E+00  8.68952596E-01  7.21592023E+00
  14   14   14     O    8   --   1.02796696E+02  9.24670874E+00 -2.96266880E-02  7.28746900E+00
  15   15   15     O    8   --   8.84018493E+01  9.26240049E+00  2.65522441E-01  7.30034696E+00
  16   16   16     O    8   --   8.75232062E+01  9.23310160E+00  1.83404932E-01  7.22799358E+00
  17   17   17     O    8   --   8.71677727E+01  9.38163448E+00 -1.94377901E-01  7.30048930E+00
  18   18   18     O    8   --   8.88522493E+01  9.27555163E+00  5.09553734E-02  7.30395069E+00
  19   19   19     O    8   --   8.88306083E+01  9.27364733E+00  5.05840958E-01  7.29905064E+00
  20   20   20     O    8   --   8.83324333E+01  9.32281116E+00 -6.65152705E-01  7.29610230E+00
  21   21   21     O    8   --   1.25481654E+02  9.29655173E+00  1.27379295E-01  7.28899970E+00
  22   22   22     O    8   --   9.09905060E+01  9.22160977E+00  6.74254966E-02  7.28379631E+00
  23   23   23     O    8   --   1.07832100E+02  9.31524341E+00 -9.67936470E-02  7.31409636E+00
  24   24   24     O    8   --   7.80149340E+01  9.23871861E+00  2.05731914E-01  7.27512408E+00
  25   25   25     O    8   --   1.58449257E+02  9.18518735E+00 -4.81746627E-01  7.21423466E+00
  26   26   26     O    8   --   1.03162461E+02  9.25320382E+00 -3.16180416E-01  7.28311881E+00
  27   27   27     O    8   --   9.17816492E+01  9.31940489E+00  1.10101390E-01  7.30099819E+00
  28   28   28     O    8   --   1.00475426E+02  9.17934129E+00  2.89695065E-01  7.17589130E+00
  29   29   29     S    16  --   1.69619926E+02  1.66749953E+01  4.57819209E-01  6.86740788E+00
  30   30   30     S    16  --   1.03802490E+02  1.53797009E+01 -3.69881486E-01  3.62963338E+00
  31   31   31     S    16  --   2.74708125E+01  1.28395002E+01  1.74983358E-01  2.28546348E+00
  32   32   32     S    16  --   1.01915538E+02  1.44376230E+01  6.58867122E-02  3.51972983E+00
  33   33   33     Co   27  --   7.76473291E+01  2.64064698E+01  3.66303799E-02  1.57379249E+01
  34   34   34     Co   27  --   7.69456582E+01  2.57466721E+01  1.51404626E-02  1.57364752E+01
  35   35   35     Sn   50  --   6.76479351E+01  4.57288453E+01  4.62991501E-03  1.14056619E+01
  36   36   36     Sn   50  --   6.72374219E+01  4.55564835E+01 -2.34762661E-02  1.14035016E+01
  37   37   37     Sn   50  --   7.09581236E+01  4.55389584E+01  3.92527277E-02  1.14599222E+01
  38   38   38     Sn   50  --   7.02480627E+01  4.53071920E+01 -8.84008859E-02  1.14274656E+01
  39   39   39     Sn   50  --   6.67910275E+01  4.58410661E+01  3.66408575E-02  1.13993996E+01
  40   40   40     Sn   50  --   6.72196205E+01  4.58020101E+01 -1.61386885E-02  1.14031943E+01
  41   41   41     Sn   50  --   7.55034611E+01  6.23281549E+01  6.12486760E-02  1.15990797E+01
  42   42   42     Sn   50  --   7.02309837E+01  4.52896976E+01 -9.02211784E-02  1.14277281E+01
  43    --   --    ??   --  --   1.86729977E+00  2.68120837E-04  1.30605180E-04  2.72555088E-04
  44    --   --    ??   --  --   1.51675420E+00  1.23407264E-04  1.58116020E-03  1.27352201E-04
  45    --   --    ??   --  --   6.72597608E-01  5.02939170E-05  6.89353020E-04  5.23221434E-05
------------------------------------------------------------------------------------------------
  Sum                            4.10241044E+03  7.43520265E+02  1.35289512E-12  3.34000003E+02
```

critic2 took 5.4 s, reading the grids included, with 16 threads (Intel(R) Xeon(R) Processor).

Then they were found with those settings in the hybrid HSE06, with no U.

```
       N       E                     dE             d eps       ncg     rms          rms(c)
DAV:   1    -0.339975104050E+03   -0.33998E+03   -0.52937E+00  5320   0.232E+01    0.167E+00
DAV:   2    -0.340056488978E+03   -0.81385E-01   -0.60387E-01  5576   0.686E+00    0.108E+00
DAV:   3    -0.340061757471E+03   -0.52685E-02   -0.67596E-02  5164   0.323E+00    0.826E-01
DAV:   4    -0.340063874701E+03   -0.21172E-02   -0.18458E-02  4172   0.153E+00    0.594E-01
DAV:   5    -0.340064544237E+03   -0.66954E-03   -0.25109E-03  2136   0.862E-01    0.448E-01
DAV:   6    -0.340064786791E+03   -0.24255E-03   -0.12894E-03  1804   0.483E-01    0.337E-01
DAV:   7    -0.340064956211E+03   -0.16942E-03   -0.95858E-04  1788   0.652E-01    0.254E-01
DAV:   8    -0.340065099627E+03   -0.14342E-03   -0.10271E-03  1748   0.426E-01    0.192E-01
DAV:   9    -0.340065207343E+03   -0.10772E-03   -0.71558E-04  1684   0.600E-01    0.145E-01
DAV:  10    -0.340065308813E+03   -0.10147E-03   -0.78238E-04  1668   0.379E-01    0.110E-01
DAV:  11    -0.340065389135E+03   -0.80322E-04   -0.58542E-04  1648   0.577E-01    0.841E-02
DAV:  12    -0.340065466696E+03   -0.77561E-04   -0.62631E-04  1624   0.333E-01    0.653E-02
DAV:  13    -0.340065524717E+03   -0.58021E-04   -0.44629E-04  1604   0.517E-01    0.508E-02
DAV:  14    -0.340065573224E+03   -0.48507E-04   -0.40049E-04  1584   0.296E-01
   1 F= -.34006557E+03 E0= -.34006557E+03  d E =-.712995E-26  mag=    -0.0000
```

```
* Integrated atomic properties
# Integrable properties 1 to 4
# Id   cp   ncp   Name  Z   mult     Volume            Pop             Lap          electrons
  1    1    1      N    7   --   1.49310484E+02  6.98541783E+00 -2.61405395E-02  4.99515403E+00
  2    2    2      N    7   --   1.86915317E+02  7.02989233E+00 -7.64103001E-02  5.00597469E+00
  3    3    3      N    7   --   1.42940641E+02  6.98396764E+00 -1.36264634E-01  5.00604063E+00
  4    4    4      N    7   --   1.47476618E+02  6.98924013E+00 -7.78371174E-02  4.99162170E+00
  5    5    5      O    8   --   8.54607755E+01  9.26985054E+00 -8.01238056E-02  7.28721372E+00
  6    6    6      O    8   --   8.85088903E+01  9.29853430E+00  1.54057145E-01  7.30597552E+00
  7    7    7      O    8   --   8.72915393E+01  9.38249372E+00 -1.45741887E-01  7.30576534E+00
  8    8    8      O    8   --   8.49820535E+01  9.27886173E+00 -1.15282870E-01  7.31277301E+00
  9    9    9      O    8   --   8.60248323E+01  9.24550915E+00 -2.83325575E-02  7.27755118E+00
  10   10   10     O    8   --   9.12749634E+01  9.26119076E+00 -8.07668930E-02  7.29206938E+00
  11   11   11     O    8   --   1.09218114E+02  9.51203217E+00 -3.71913689E-01  7.32352409E+00
  12   12   12     O    8   --   8.60967587E+01  9.25163310E+00 -1.76413509E-01  7.27714664E+00
  13   13   13     O    8   --   1.53937694E+02  9.21801039E+00  8.38303079E-01  7.23116814E+00
  14   14   14     O    8   --   1.03207255E+02  9.25964688E+00 -1.18697032E-01  7.30009042E+00
  15   15   15     O    8   --   8.85238218E+01  9.26808450E+00  2.65341856E-01  7.30576264E+00
  16   16   16     O    8   --   8.77795979E+01  9.24859828E+00  1.94109401E-01  7.24311002E+00
  17   17   17     O    8   --   8.72910329E+01  9.38702494E+00 -1.94555973E-01  7.30580672E+00
  18   18   18     O    8   --   8.90046885E+01  9.28150718E+00  5.89165314E-02  7.30983595E+00
  19   19   19     O    8   --   8.89702057E+01  9.27904210E+00  5.25204802E-01  7.30438448E+00
  20   20   20     O    8   --   8.84630496E+01  9.32890189E+00 -7.22660080E-01  7.30216902E+00
  21   21   21     O    8   --   1.25538544E+02  9.30438709E+00  9.85853866E-02  7.29686156E+00
  22   22   22     O    8   --   9.12015446E+01  9.22940357E+00  9.11047094E-02  7.29164414E+00
  23   23   23     O    8   --   1.07988360E+02  9.32239414E+00 -1.02337615E-01  7.32139562E+00
  24   24   24     O    8   --   7.82716719E+01  9.25106408E+00  2.15988658E-01  7.28732246E+00
  25   25   25     O    8   --   1.59342260E+02  9.20088814E+00 -4.85411233E-01  7.22950963E+00
  26   26   26     O    8   --   1.03588015E+02  9.26612817E+00 -3.27385733E-01  7.29573327E+00
  27   27   27     O    8   --   9.19057661E+01  9.32552205E+00  1.96291090E-01  7.30686002E+00
  28   28   28     O    8   --   1.00740883E+02  9.19366148E+00  3.17146578E-01  7.18980196E+00
  29   29   29     S    16  --   1.69099377E+02  1.66655956E+01  4.52274617E-01  6.85871285E+00
  30   30   30     S    16  --   1.02208204E+02  1.53424475E+01 -3.93893951E-01  3.59275188E+00
  31   31   31     S    16  --   2.70670202E+01  1.28192879E+01  1.72143913E-01  2.26554608E+00
  32   32   32     S    16  --   1.00895301E+02  1.44105233E+01  7.63822710E-02  3.49286467E+00
  33   33   33     Co   27  --   7.77421087E+01  2.64050771E+01  3.43481287E-02  1.57370412E+01
  34   34   34     Co   27  --   7.70459922E+01  2.57457642E+01  1.50157900E-02  1.57357934E+01
  35   35   35     Sn   50  --   6.73541035E+01  4.57159521E+01  4.02328109E-03  1.13929341E+01
  36   36   36     Sn   50  --   6.69423562E+01  4.55438175E+01 -2.50273692E-02  1.13912763E+01
  37   37   37     Sn   50  --   7.05134902E+01  4.55216794E+01  2.97601530E-02  1.14432619E+01
  38   38   38     Sn   50  --   6.98235956E+01  4.52911124E+01 -9.85456944E-02  1.14115695E+01
  39   39   39     Sn   50  --   6.65121031E+01  4.58294293E+01  3.34213749E-02  1.13879911E+01
  40   40   40     Sn   50  --   6.69248274E+01  4.57893555E+01 -1.78921207E-02  1.13909907E+01
  41   41   41     Sn   50  --   7.51494675E+01  6.23132835E+01  8.95704766E-02  1.15847792E+01
  42   42   42     Sn   50  --   6.98066250E+01  4.52736067E+01 -6.16888471E-02  1.14117921E+01
  43    --   --    ??   --  --   1.87910081E+00  2.61946038E-04 -4.67819401E-04  2.63991529E-04
  44    --   --    ??   --  --   1.51859516E+00  1.19675175E-04  9.94432497E-04  1.19406933E-04
  45    --   --    ??   --  --   6.72789988E-01  4.94254959E-05  8.07595760E-04  4.85247585E-05
------------------------------------------------------------------------------------------------
  Sum                            4.10241044E+03  7.43520251E+02  7.43146994E-12  3.34000003E+02
```

The error bar is the root of the sum of the squares of the two changes in each element's mean. It covers the settings and the choice between these two functionals, and not the choice of how to divide space.

| Element | First run (e) | Lighter settings (e) | HSE06 (e) | ± |
| --- | --- | --- | --- | --- |
| Co | +1.266 | +1.263 | +1.264 | 0.003 |
| Sn | +2.557 | +2.559 | +2.573 | 0.014 |
| S | +1.934 | +1.924 | +1.948 | 0.025 |
| N | 0.000 | 0.000 | 0.000 | 0.000 |
| O | -1.280 | -1.279 | -1.288 | 0.009 |

Hirshfeld's rule divides space otherwise. It shares the density at each point among the atoms in proportion to their free, neutral densities, and usually gives smaller charges. Here it was applied to the smooth valence density of the first run.

```
* Integrated atomic properties
# Integrable properties 1 to 4
# Id   cp   ncp   Name  Z   mult     Volume            Pop             Lap          electrons
  1    1    1      N    7   --   1.48632017E+02  6.97869904E+00 -6.77594492E-02  4.99857584E+00
  2    2    2      N    7   --   1.84876989E+02  6.97537006E+00  1.99065978E-02  4.99000640E+00
  3    3    3      N    7   --   1.45122432E+02  6.97889611E+00  1.40230706E-02  4.99533201E+00
  4    4    4      N    7   --   1.47671931E+02  6.98644334E+00 -2.04335660E-02  4.99770063E+00
  5    5    5      O    8   --   5.30463603E+01  8.34469825E+00 -2.49899319E+00  6.32450932E+00
  6    6    6      O    8   --   5.37603772E+01  8.34559098E+00 -2.53412188E+00  6.32423063E+00
  7    7    7      O    8   --   5.31909627E+01  8.37573133E+00 -2.54434510E+00  6.32191097E+00
  8    8    8      O    8   --   5.19957298E+01  8.31256816E+00 -2.55118017E+00  6.31957312E+00
  9    9    9      O    8   --   5.30086770E+01  8.30180621E+00 -2.35520502E+00  6.33004257E+00
  10   10   10     O    8   --   5.47174784E+01  8.30748584E+00 -2.50747491E+00  6.31624518E+00
  11   11   11     O    8   --   7.40206958E+01  8.19837258E+00 -2.16444441E+00  6.20294240E+00
  12   12   12     O    8   --   5.30395441E+01  8.31455577E+00 -2.35700721E+00  6.33006920E+00
  13   13   13     O    8   --   1.10638174E+02  8.23984931E+00 -1.72790288E+00  6.22703381E+00
  14   14   14     O    8   --   6.85485835E+01  8.19742290E+00 -2.31606895E+00  6.21604846E+00
  15   15   15     O    8   --   5.37946888E+01  8.34634297E+00 -2.53351722E+00  6.32446992E+00
  16   16   16     O    8   --   5.55477353E+01  8.22148055E+00 -2.58667483E+00  6.23845018E+00
  17   17   17     O    8   --   5.31857903E+01  8.38067562E+00 -2.54468251E+00  6.32183966E+00
  18   18   18     O    8   --   5.38095874E+01  8.30479179E+00 -2.53981470E+00  6.32452600E+00
  19   19   19     O    8   --   5.36045495E+01  8.29291326E+00 -2.54164608E+00  6.31566859E+00
  20   20   20     O    8   --   5.39217167E+01  8.31728544E+00 -2.51881428E+00  6.32513338E+00
  21   21   21     O    8   --   9.00476616E+01  8.20413569E+00 -1.82072262E+00  6.22193510E+00
  22   22   22     O    8   --   5.47259388E+01  8.29872040E+00 -2.50689645E+00  6.31624278E+00
  23   23   23     O    8   --   7.33713939E+01  8.19702138E+00 -2.16523591E+00  6.20211689E+00
  24   24   24     O    8   --   4.97735950E+01  8.19798319E+00 -2.63176791E+00  6.20483043E+00
  25   25   25     O    8   --   1.15136990E+02  8.26095552E+00 -1.71069942E+00  6.22642171E+00
  26   26   26     O    8   --   6.85835272E+01  8.21097306E+00 -2.31826551E+00  6.21608112E+00
  27   27   27     O    8   --   5.48658171E+01  8.31280200E+00 -2.51746782E+00  6.32284814E+00
  28   28   28     O    8   --   6.41075051E+01  8.33234800E+00 -2.12484720E+00  6.34897259E+00
  29   29   29     S    16  --   1.35018195E+02  1.60286134E+01 -1.35764601E-01  6.16145956E+00
  30   30   30     S    16  --   1.75339433E+02  1.55032447E+01  3.50281937E+00  5.62107174E+00
  31   31   31     S    16  --   9.99132615E+01  1.52809143E+01  5.36139012E+00  5.52216003E+00
  32   32   32     S    16  --   1.60319394E+02  1.52780199E+01  3.96055618E+00  5.54950514E+00
  33   33   33     Co   27  --   1.28264398E+02  2.69140763E+01  2.05118765E+00  1.67122450E+01
  34   34   34     Co   27  --   1.27568420E+02  2.73102438E+01  2.04996146E+00  1.67130412E+01
  35   35   35     Sn   50  --   1.36405445E+02  4.79929419E+01  5.10574237E+00  1.33592850E+01
  36   36   36     Sn   50  --   1.36207775E+02  4.84259279E+01  5.08443238E+00  1.33611407E+01
  37   37   37     Sn   50  --   1.38644427E+02  4.76807288E+01  4.89998847E+00  1.33643529E+01
  38   38   38     Sn   50  --   1.51180660E+02  4.79489201E+01  5.16166148E+00  1.33508815E+01
  39   39   39     Sn   50  --   1.36935685E+02  4.94337019E+01  5.09625992E+00  1.33668262E+01
  40   40   40     Sn   50  --   1.36205851E+02  4.77700714E+01  5.08595576E+00  1.33611487E+01
  41   41   41     Sn   50  --   1.42489487E+02  6.83690859E+01  4.28647120E+00  1.34031477E+01
  42   42   42     Sn   50  --   1.51171556E+02  4.78100294E+01  5.16139778E+00  1.33499750E+01
------------------------------------------------------------------------------------------------
  Sum                            4.10241044E+03  7.48482438E+02 -5.59678526E-10  3.33999997E+02
```

critic2 took 19.4 s, reading the grids included, with 16 threads (Intel(R) Xeon(R) Processor).

| Element | Valence | Mean N | Hirshfeld charge (e) | Bader charge (e) |
| --- | --- | --- | --- | --- |
| Co | 17 | 16.713 | +0.287 | +1.266 |
| Sn | 14 | 13.365 | +0.635 | +2.557 |
| S | 6 | 5.714 | +0.286 | +1.934 |
| N | 5 | 4.995 | +0.005 | 0.000 |
| O | 6 | 6.284 | -0.284 | -1.280 |

The nominal charges are oxidation states that were assumed with the composition, and not calculated, so they need not be this structure's. Against them the mean Bader charges are Co +1.27 for +2 (63%), Sn +2.56 for +4 (64%), S +1.93 for +6 (32%), N 0.00 for -3 (the opposite sign) and O -1.28 for -2 (64%).

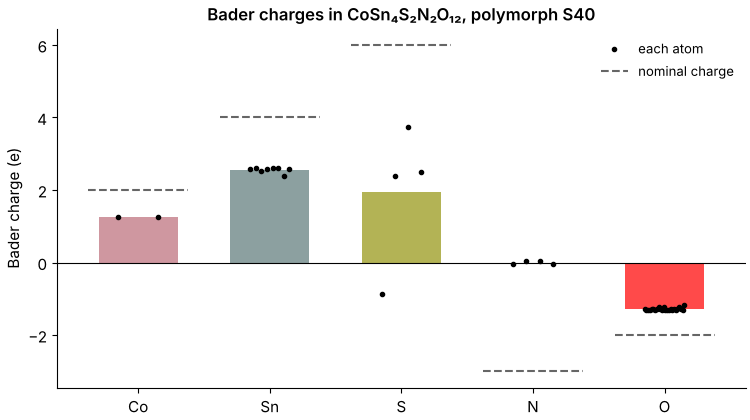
The Bader charge of each atom (dots) and each element's mean (bars), with the assumed nominal charges (dashed).

Neighbours are pairs with no third atom in the sphere that they span, and within 1.2 times either atom's nearest distance, with each distance scaled by the two covalent radii. A contact with under a fifth of the density of the densest one between the same elements is left out, as is one whose line dips twice. Along each pair's straight line the density of all electrons was interpolated, and its least value found. That lies close to the bond critical point of an unbent bond. It is low where closed shells touch, and higher where electrons are shared. Its place divides the distance into two radii.

| Pair | Distance (Å) | In the cell | Least density (e/Å³) | First radius (Å) | Second radius (Å) |
| --- | --- | --- | --- | --- | --- |
| N1–N2 | 1.097 | 1 | 4.812 | 0.55 | 0.55 |
| N3–N4 | 1.097 | 1 | 4.816 | 0.55 | 0.55 |
| S3–O17 | 1.425 | 1 | 2.320 | 0.57 | 0.85 |
| S2–O21 | 1.442 | 1 | 2.153 | 0.58 | 0.87 |
| S2–O9 | 1.443 | 1 | 2.148 | 0.58 | 0.87 |
| S3–O7 | 1.469 | 1 | 2.104 | 0.59 | 0.88 |
| S3–O19 | 1.469 | 1 | 2.107 | 0.59 | 0.88 |
| S4–O22 | 1.514 | 1 | 1.868 | 0.61 | 0.91 |
| S4–O10 | 1.514 | 1 | 1.867 | 0.61 | 0.91 |
| S3–O20 | 1.646 | 1 | 1.516 | 0.69 | 0.95 |
| S4–O12 | 1.685 | 1 | 1.358 | 0.72 | 0.96 |
| Sn8–O24 | 1.994 | 1 | 0.806 | 1.02 | 0.98 |
| Sn4–O24 | 1.995 | 1 | 0.806 | 1.02 | 0.98 |
| Sn3–O8 | 2.017 | 1 | 0.754 | 1.03 | 0.99 |
| Sn3–O5 | 2.017 | 1 | 0.754 | 1.03 | 0.99 |
| Sn3–O4 | 2.019 | 1 | 0.726 | 1.03 | 0.99 |
| Sn5–O23 | 2.026 | 1 | 0.721 | 1.03 | 0.99 |
| Sn2–O4 | 2.045 | 1 | 0.697 | 1.04 | 1.00 |
| Sn6–O4 | 2.045 | 1 | 0.697 | 1.04 | 1.00 |
| Sn2–O3 | 2.050 | 1 | 0.681 | 1.05 | 1.00 |
| Sn3–O18 | 2.050 | 1 | 0.696 | 1.05 | 1.00 |
| Sn6–O13 | 2.050 | 1 | 0.681 | 1.05 | 1.00 |
| Sn3–O6 | 2.051 | 1 | 0.695 | 1.05 | 1.00 |
| Sn5–O15 | 2.051 | 1 | 0.679 | 1.05 | 1.00 |
| Sn4–O2 | 2.057 | 1 | 0.669 | 1.05 | 1.01 |
| Sn8–O11 | 2.059 | 1 | 0.667 | 1.05 | 1.01 |
| Sn6–O15 | 2.060 | 1 | 0.675 | 1.05 | 1.01 |
| Sn2–O15 | 2.061 | 1 | 0.674 | 1.05 | 1.01 |
| Sn1–O14 | 2.062 | 1 | 0.665 | 1.05 | 1.01 |
| Sn1–O3 | 2.062 | 1 | 0.673 | 1.05 | 1.01 |
| Sn1–O13 | 2.062 | 1 | 0.674 | 1.05 | 1.01 |
| Sn5–O3 | 2.062 | 1 | 0.672 | 1.05 | 1.01 |
| Sn5–O13 | 2.062 | 1 | 0.672 | 1.05 | 1.01 |
| Sn4–O23 | 2.064 | 1 | 0.668 | 1.05 | 1.01 |
| Sn4–O1 | 2.065 | 1 | 0.674 | 1.05 | 1.01 |
| Sn8–O23 | 2.065 | 1 | 0.666 | 1.05 | 1.01 |
| Sn8–O1 | 2.065 | 1 | 0.674 | 1.05 | 1.01 |
| Sn1–O2 | 2.067 | 1 | 0.665 | 1.05 | 1.01 |
| Sn5–O2 | 2.067 | 1 | 0.666 | 1.05 | 1.01 |
| Sn5–O11 | 2.067 | 1 | 0.666 | 1.05 | 1.01 |
| Sn1–O11 | 2.068 | 1 | 0.665 | 1.05 | 1.01 |
| Sn2–O6 | 2.070 | 1 | 0.654 | 1.06 | 1.01 |
| Sn6–O18 | 2.070 | 1 | 0.654 | 1.06 | 1.01 |
| Sn2–O16 | 2.074 | 1 | 0.658 | 1.06 | 1.02 |
| Sn6–O16 | 2.074 | 1 | 0.658 | 1.06 | 1.02 |
| Sn7–O16 | 2.077 | 1 | 0.642 | 1.06 | 1.02 |
| Sn2–O14 | 2.079 | 1 | 0.649 | 1.06 | 1.02 |
| Sn6–O14 | 2.080 | 1 | 0.648 | 1.06 | 1.02 |
| Sn7–O5 | 2.080 | 1 | 0.650 | 1.06 | 1.02 |
| Sn7–O8 | 2.081 | 1 | 0.649 | 1.06 | 1.02 |
| Sn1–O1 | 2.088 | 1 | 0.624 | 1.06 | 1.02 |
| Sn7–O18 | 2.121 | 1 | 0.591 | 1.08 | 1.04 |
| Sn7–O6 | 2.121 | 1 | 0.590 | 1.08 | 1.04 |
| Sn4–O10 | 2.134 | 1 | 0.545 | 1.09 | 1.05 |
| Sn8–O22 | 2.137 | 1 | 0.541 | 1.09 | 1.05 |
| Sn8–O12 | 2.174 | 1 | 0.507 | 1.11 | 1.07 |
| Sn4–O12 | 2.175 | 1 | 0.507 | 1.11 | 1.07 |
| Sn3–O20 | 2.408 | 1 | 0.303 | 1.20 | 1.20 |
| Co1–S1 | 2.205 | 1 | 0.625 | 0.99 | 1.21 |
| Co2–S1 | 2.205 | 1 | 0.625 | 0.99 | 1.21 |
| Co1–O8 | 1.887 | 1 | 0.716 | 0.92 | 0.96 |
| Co2–O5 | 1.887 | 1 | 0.716 | 0.92 | 0.96 |
| Co1–O7 | 1.972 | 1 | 0.560 | 0.97 | 1.01 |
| Co2–O19 | 1.972 | 1 | 0.560 | 0.97 | 1.01 |
| Co2–O20 | 2.121 | 1 | 0.398 | 1.02 | 1.10 |
| Co1–O20 | 2.125 | 1 | 0.393 | 1.02 | 1.10 |
| Sn7–S1 | 2.498 | 1 | 0.501 | 1.17 | 1.32 |

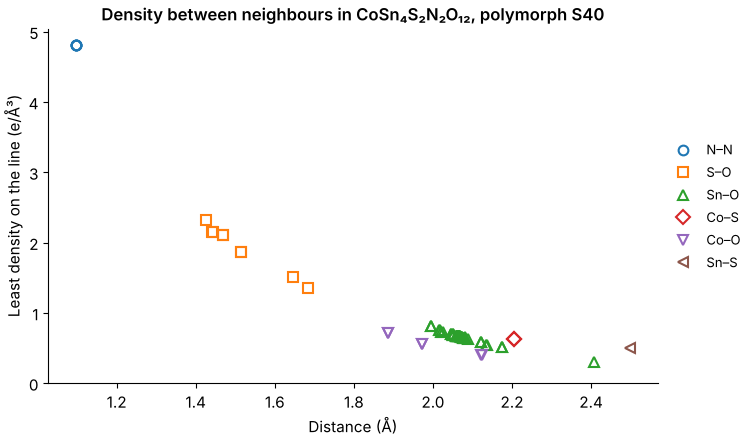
The least electron density on the straight line between each pair of neighbours, against their distance.

This is the density in e/Å³ along the densest contact of each pair of elements, against the share of the way from the first atom to the second.

| Share | N–N, 1.10 Å | S–O, 1.43 Å | Sn–O, 1.99 Å | Co–S, 2.20 Å | Co–O, 1.89 Å | Sn–S, 2.50 Å |
| --- | --- | --- | --- | --- | --- | --- |
| 0.15 | 23.8 | 54.9 | 34.5 | 23.4 | 29.4 | 24.8 |
| 0.20 | 9.46 | 21.1 | 22.6 | 11.3 | 17.9 | 12.6 |
| 0.25 | 6.04 | 8.03 | 12.7 | 4.76 | 8.99 | 5.09 |
| 0.30 | 5.25 | 3.72 | 6.18 | 2.06 | 4.21 | 2.06 |
| 0.35 | 5.03 | 2.53 | 2.95 | 1.05 | 2.04 | 0.984 |
| 0.40 | 4.92 | 2.32 | 1.54 | 0.702 | 1.12 | 0.616 |
| 0.45 | 4.84 | 2.4 | 0.979 | 0.625 | 0.777 | 0.51 |
| 0.50 | 4.82 | 2.58 | 0.812 | 0.671 | 0.721 | 0.511 |
| 0.55 | 4.84 | 2.84 | 0.854 | 0.791 | 0.84 | 0.579 |
| 0.60 | 4.92 | 3.21 | 1.05 | 0.96 | 1.13 | 0.705 |
| 0.65 | 5.03 | 3.71 | 1.44 | 1.16 | 1.62 | 0.881 |
| 0.70 | 5.25 | 4.37 | 2.07 | 1.36 | 2.38 | 1.09 |
| 0.75 | 6.05 | 5.15 | 3.03 | 1.63 | 3.51 | 1.31 |
| 0.80 | 9.47 | 6.18 | 4.39 | 2.9 | 5.04 | 1.85 |
| 0.85 | 23.8 | 9.67 | 6.11 | 11 | 6.96 | 6.01 |

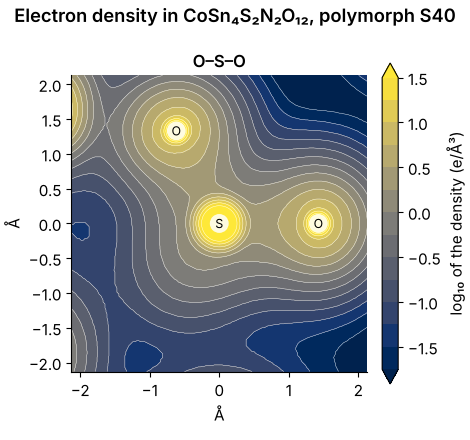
The density of all electrons in a plane through O–S–O, with contours a quarter of a decade apart. Atoms within 0.35 Å of a plane are labelled.

The electron localisation function, ELF, is near 1 where electrons pair, 0.5 in a uniform gas, and near 0 between closed shells. It was found from the smooth valence orbitals, as the mean of the two spins', on a grid of 28×40×126 points, so it is only qualitative near a nucleus, and means nothing inside the cores. These are its values along the same lines.

| Share | N–N | S–O | Sn–O | Co–S | Co–O | Sn–S |
| --- | --- | --- | --- | --- | --- | --- |
| 0.25 | 0.49 | 0.43 | 0.04 | 0.39 | 0.52 | 0.13 |
| 0.30 | 0.65 | 0.60 | 0.10 | 0.23 | 0.37 | 0.24 |
| 0.35 | 0.76 | 0.72 | 0.19 | 0.14 | 0.23 | 0.30 |
| 0.40 | 0.83 | 0.78 | 0.25 | 0.14 | 0.13 | 0.31 |
| 0.45 | 0.86 | 0.81 | 0.28 | 0.30 | 0.10 | 0.40 |
| 0.50 | 0.87 | 0.82 | 0.33 | 0.57 | 0.20 | 0.60 |
| 0.55 | 0.86 | 0.82 | 0.46 | 0.78 | 0.45 | 0.77 |
| 0.60 | 0.83 | 0.80 | 0.65 | 0.87 | 0.70 | 0.84 |
| 0.65 | 0.76 | 0.75 | 0.78 | 0.89 | 0.83 | 0.86 |
| 0.70 | 0.65 | 0.68 | 0.81 | 0.87 | 0.85 | 0.85 |
| 0.75 | 0.51 | 0.56 | 0.79 | 0.80 | 0.82 | 0.79 |

| Pair | Mean ELF where the density is least |
| --- | --- |
| N–N | 0.87 |
| S–O | 0.79 |
| Sn–O | 0.28 |
| Co–S | 0.30 |
| Co–O | 0.14 |
| Sn–S | 0.47 |

Its maxima above 0.6 that lie over 0.45 Å from every nucleus mark bonding pairs, lone pairs, or the closed outer shell of an anion or a cation. One this close to a heavy atom can lie inside its core. In a void with almost no density the function is unreliable. Those over 0.5 Å beyond the nearest atom's covalent radius aren't listed. This is the highest beside each site.

| Nearest site | ELF | Fractional position | Distance (Å) | Next nearest | Its distance (Å) |
| --- | --- | --- | --- | --- | --- |
| S4 | 0.99 | 0.143 0.300 0.770 | 0.82 | O22 | 1.97 |
| S2 | 0.99 | 0.143 0.775 0.746 | 0.87 | O9 | 1.98 |
| N2 | 0.97 | 0.071 0.150 0.611 | 0.76 | N1 | 1.85 |
| N3 | 0.97 | 0.643 0.575 0.571 | 0.69 | N4 | 1.79 |
| N1 | 0.97 | 0.750 0.100 0.508 | 0.69 | N2 | 1.78 |
| N4 | 0.97 | 0.214 0.725 0.635 | 0.76 | N3 | 1.86 |
| S1 | 0.93 | 0.143 0.050 0.397 | 0.80 | O7 | 2.44 |
| O21 | 0.90 | 0.679 0.950 0.714 | 0.60 | S2 | 1.82 |
| O9 | 0.90 | 0.679 0.575 0.722 | 0.64 | S2 | 1.85 |
| O10 | 0.89 | 0.357 0.050 0.810 | 0.62 | S4 | 1.83 |
| O22 | 0.89 | 0.357 0.575 0.810 | 0.65 | S4 | 1.87 |
| O19 | 0.89 | 0.357 0.300 0.437 | 0.59 | S3 | 1.85 |
| O7 | 0.89 | 0.357 0.850 0.444 | 0.65 | S3 | 1.89 |
| O24 | 0.88 | 0.964 0.825 0.865 | 0.57 | Sn8 | 2.17 |
| O17 | 0.88 | 0.036 0.575 0.508 | 0.57 | S3 | 1.77 |
| O12 | 0.88 | 0.821 0.325 0.841 | 0.58 | S4 | 1.89 |
| O20 | 0.88 | 0.107 0.525 0.341 | 0.58 | Sn3 | 1.85 |
| O1 | 0.88 | 0.607 0.375 0.968 | 0.58 | Sn4 | 2.13 |
| O8 | 0.88 | 0.571 0.750 0.278 | 0.62 | Co1 | 1.99 |
| O5 | 0.88 | 0.571 0.275 0.278 | 0.62 | Co2 | 1.98 |
| O16 | 0.87 | 0.393 0.950 0.167 | 0.63 | Sn7 | 2.11 |
| O6 | 0.87 | 0.929 0.250 0.246 | 0.65 | Sn3 | 2.14 |
| O18 | 0.87 | 0.929 0.750 0.246 | 0.65 | Sn7 | 2.14 |
| O4 | 0.87 | 0.429 0.450 0.159 | 0.55 | Sn2 | 2.11 |
| O3 | 0.87 | 0.500 0.150 0.048 | 0.56 | Sn2 | 2.12 |
| O13 | 0.87 | 0.500 0.675 0.048 | 0.57 | Sn5 | 2.11 |
| O15 | 0.87 | 0.000 0.950 0.119 | 0.56 | Sn2 | 2.09 |
| O14 | 0.87 | 0.000 0.450 0.119 | 0.56 | Sn6 | 2.09 |
| O23 | 0.87 | 0.393 0.850 0.929 | 0.56 | Sn8 | 2.11 |
| O11 | 0.87 | 0.893 0.625 0.992 | 0.57 | Sn8 | 2.01 |
| O2 | 0.87 | 0.893 0.150 0.992 | 0.57 | Sn4 | 2.01 |
| S3 | 0.83 | 0.143 0.550 0.405 | 0.69 | O20 | 0.96 |

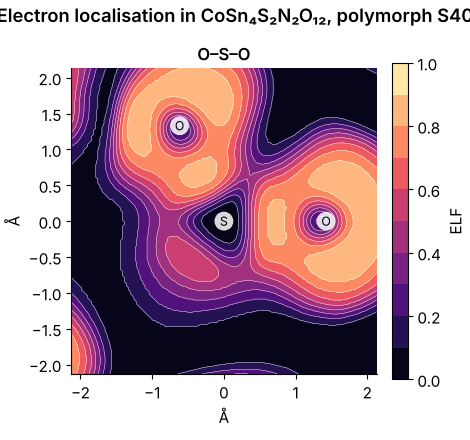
The electron localisation function of the valence electrons in a plane through O–S–O. Atoms within 0.35 Å of a plane are labelled, and values inside their cores mean nothing. Any specks or ragged edges where the density is low are numerical noise.

VASP averages an electron's electrostatic energy in the smooth density over a small sphere round each nucleus. Between atoms of one element, a lower energy tends to bind the core electrons more tightly. It isn't a core level, which also feels exchange and correlation, and the true shape of the atom's own shells inside its sphere. So calculated core levels can split by more or less. These are VASP's values in eV, with the atoms in order of atomic number.

```
 average (electrostatic) potential at core
       1-124.1088       2-124.0900       3-124.0443       4-124.0786       5-121.0713
       6-121.0037       7-120.9778       8-121.0724       9-120.7897      10-121.1909
      11-121.7185      12-120.7914      13-120.6232      14-121.7276      15-120.9983
      16-121.9535      17-120.9780      18-120.9607      19-121.1679      20-120.9255
      21-121.1077      22-121.1912      23-121.7145      24-122.3986      25-120.6288
      26-121.7280      27-120.9565      28-120.2590      29-140.2672      30-143.1717
      31-145.9864      32-144.7964      33 -92.9267      34 -92.9219      35 -83.0258
      36 -83.0144      37 -83.1545      38 -83.1255      39 -82.9178      40 -83.0140
      41 -83.0554      42 -83.1318
```

| Site | Energy at the core (eV) | Below the element's mean (eV) | Madelung potential of the Bader charges (V) | Of the nominal charges (V) |
| --- | --- | --- | --- | --- |
| Co1 | -92.927 | 0.00 | -12.42 | +18.05 |
| Co2 | -92.922 | 0.00 | -12.43 | +18.09 |
| Sn1 | -83.026 | -0.03 | -26.34 | -16.68 |
| Sn2 | -83.014 | -0.04 | -25.62 | -2.77 |
| Sn3 | -83.154 | +0.10 | -23.55 | +6.99 |
| Sn4 | -83.126 | +0.07 | -26.42 | -31.11 |
| Sn5 | -82.918 | -0.14 | -26.41 | -16.86 |
| Sn6 | -83.014 | -0.04 | -25.62 | -2.78 |
| Sn7 | -83.055 | 0.00 | -21.98 | +18.23 |
| Sn8 | -83.132 | +0.08 | -26.42 | -31.20 |
| S1 | -140.267 | -3.29 | +9.83 | -1.97 |
| S2 | -143.172 | -0.38 | -28.48 | -93.23 |
| S3 | -145.986 | +2.43 | -42.29 | -69.39 |
| S4 | -144.796 | +1.24 | -29.47 | -68.30 |
| N1 | -124.109 | +0.03 | -3.73 | -61.16 |
| N2 | -124.090 | +0.01 | -4.71 | -74.85 |
| N3 | -124.044 | -0.04 | -4.69 | -76.71 |
| N4 | -124.079 | 0.00 | -3.00 | -75.04 |
| O1 | -121.071 | -0.09 | +16.47 | +41.99 |
| O2 | -121.004 | -0.16 | +17.02 | +45.16 |
| O3 | -120.978 | -0.19 | +17.46 | +55.45 |
| O4 | -121.072 | -0.09 | +18.57 | +68.22 |
| O5 | -120.790 | -0.37 | +18.20 | +76.20 |
| O6 | -121.191 | +0.03 | +18.31 | +74.14 |
| O7 | -121.719 | +0.55 | +21.53 | +33.03 |
| O8 | -120.791 | -0.37 | +18.19 | +76.21 |
| O9 | -120.623 | -0.54 | +14.20 | -5.86 |
| O10 | -121.728 | +0.56 | +17.10 | +31.57 |
| O11 | -120.998 | -0.17 | +17.00 | +45.12 |
| O12 | -121.954 | +0.79 | +16.76 | +36.06 |
| O13 | -120.978 | -0.19 | +17.46 | +55.46 |
| O14 | -120.961 | -0.20 | +17.56 | +58.92 |
| O15 | -121.168 | 0.00 | +17.87 | +59.89 |
| O16 | -120.925 | -0.24 | +17.69 | +69.71 |
| O17 | -121.108 | -0.06 | +19.86 | -1.38 |
| O18 | -121.191 | +0.03 | +18.31 | +74.14 |
| O19 | -121.715 | +0.55 | +21.54 | +33.31 |
| O20 | -122.399 | +1.23 | +22.77 | +67.64 |
| O21 | -120.629 | -0.54 | +14.15 | -6.22 |
| O22 | -121.728 | +0.56 | +17.01 | +31.25 |
| O23 | -120.957 | -0.21 | +16.95 | +41.19 |
| O24 | -120.259 | -0.90 | +14.35 | +27.16 |

The Madelung potentials are Ewald sums over point charges at the other nuclei. A higher one binds electrons more tightly, but it leaves out the atom's own charge and the shapes of its neighbours, so it need not follow small shifts. Their energy, E = ½ Σ qV, is -16.72 eV per atom with the Bader charges and -35.04 with the nominal ones.

## Optical properties of CoSn4S2N2O12 in polymorph S40

It is one ordered structure, in space group P1.

#### Set-up

The cell has 42 atoms, and these vectors in Å, which fix the axes x, y and z and all fractional coordinates: a₁ = (4.6868, 0.0004, -0.0004); a₂ = (-0.0025, 6.4132, -0.0008); a₃ = (-0.6222, -2.6730, 20.2255). The ground state is that of r²SCAN+rVV10 in VASP, at 600 eV on a 4×3×1 mesh, with 334 valence electrons. A Hubbard U − J of 2.4 eV on the d shell of Co is added, as calculated in VASP for this composition, chosen within the range tried to match HSE06's moment, and the structure is kept as it was relaxed, without a U and with the relaxation's own spins. The spins are in the lowest collinear order that was found for a cell of 42 atoms, with opposed sublattices.

```
       N       E                     dE             d eps       ncg     rms          rms(c)
DAV:   1     0.116626142041E+05    0.11663E+05   -0.69398E+04  9408   0.101E+04
DAV:   2     0.518966544593E+04   -0.64729E+04   -0.53739E+04  6288   0.243E+03
DAV:   3     0.145248604644E+04   -0.37372E+04   -0.34849E+04  7816   0.859E+02
DAV:   4     0.604888980172E+02   -0.13920E+04   -0.12877E+04 11344   0.750E+02
DAV:   5    -0.390411718617E+03   -0.45090E+03   -0.40922E+03 11432   0.601E+02
DAV:   6    -0.566422811832E+03   -0.17601E+03   -0.16485E+03 11632   0.398E+02    0.740E+01
DAV:   7    -0.485784851996E+03    0.80638E+02   -0.57247E+02 11624   0.343E+02    0.493E+01
DAV:   8    -0.484993894534E+03    0.79096E+00   -0.10020E+02 11304   0.181E+02    0.389E+01
DAV:   9    -0.484504184168E+03    0.48971E+00   -0.89870E+01 11632   0.190E+02    0.180E+01
DAV:  10    -0.485212271295E+03   -0.70809E+00   -0.22316E+01 11552   0.607E+01    0.219E+01
DAV:  11    -0.485486647664E+03   -0.27438E+00   -0.19914E+00 11360   0.193E+01    0.299E+01
DAV:  12    -0.484757483247E+03    0.72916E+00   -0.52705E+00 11368   0.412E+01    0.690E+00
DAV:  13    -0.484881352982E+03   -0.12387E+00   -0.12408E+00 11360   0.850E+00    0.557E+00
DAV:  14    -0.484890559179E+03   -0.92062E-02   -0.85663E-02 11584   0.284E+00    0.502E+00
DAV:  15    -0.484904077516E+03   -0.13518E-01   -0.28686E-02 11408   0.411E+00    0.347E+00
DAV:  16    -0.484913286927E+03   -0.92094E-02   -0.45530E-02 11560   0.608E+00    0.188E+00
DAV:  17    -0.484910260585E+03    0.30263E-02   -0.20062E-02 11512   0.279E+00    0.117E+00
DAV:  18    -0.484912128036E+03   -0.18675E-02   -0.56975E-03 11648   0.134E+00    0.837E-01
DAV:  19    -0.484912147682E+03   -0.19646E-04   -0.10719E-02 11512   0.353E+00    0.219E-01
DAV:  20    -0.484913389187E+03   -0.12415E-02   -0.10025E-02 11648   0.143E+00    0.356E-01
DAV:  21    -0.484913772026E+03   -0.38284E-03   -0.12964E-03 11648   0.626E-01    0.369E-01
DAV:  22    -0.484915235636E+03   -0.14636E-02   -0.20488E-03 11120   0.167E+00    0.298E-01
DAV:  23    -0.484915942739E+03   -0.70710E-03   -0.22147E-03 10336   0.167E+00    0.249E-01
DAV:  24    -0.484916266064E+03   -0.32333E-03   -0.13287E-03 11424   0.611E-01    0.102E-01
DAV:  25    -0.484916427867E+03   -0.16180E-03   -0.21587E-04  8208   0.243E-01    0.671E-02
DAV:  26    -0.484916716377E+03   -0.28851E-03   -0.39718E-04  7760   0.627E-01    0.495E-02
DAV:  27    -0.484916858173E+03   -0.14180E-03   -0.24167E-04  6728   0.412E-01    0.891E-02
DAV:  28    -0.484916931442E+03   -0.73269E-04   -0.13562E-04  6256   0.247E-01    0.101E-01
DAV:  29    -0.484916966210E+03   -0.34768E-04   -0.63004E-05  5272   0.218E-01    0.794E-02
DAV:  30    -0.484916995164E+03   -0.28954E-04   -0.10664E-04  5264   0.310E-01    0.627E-02
DAV:  31    -0.484917012168E+03   -0.17004E-04   -0.15515E-04  6032   0.108E-01    0.337E-02
DAV:  32    -0.484917015565E+03   -0.33968E-05   -0.46626E-05  5400   0.749E-02
   1 F= -.48491702E+03 E0= -.48491702E+03  d E =-.991908E-58  mag=     0.0000
```

Its density was then held while many empty bands were found on other meshes. ε₂ is the sum of the squared dipoles of all the vertical transitions at each energy, broadened by Gaussians of 0.1 eV, since tetrahedra need too much memory in so large a cell. This treats electrons and holes as independent, so it has no excitons, no local fields and no transitions that need a phonon. These are the optical run's main settings.

```
ENCUT = 600
NBANDS = 345
ISMEAR = 0
SIGMA = 0.1
ISPIN = 2
LDAU = True
LDAUL = -1 -1 -1 2 -1
LDAUU = 0.0 0.0 0.0 2.4 0.0
METAGGA = R2SCAN
LUSE_VDW = True
BPARAM = 11.95
CPARAM = 0.0093
ICHARG = 11
LOPTICS = True
OMEGAMAX = 120
NEDOS = 12001
CSHIFT = 1e-06
```

#### Convergence

Both meshes are moved off Γ by half a step, along each axis that has more than one point. A point that lies right on a light band's edge gives that edge too much weight, and here the edge is at Γ.

On the 4×3×1 mesh VASP's real part begins with the static tensor:

```
  frequency dependent      REAL DIELECTRIC FUNCTION (independent particle, no local field effects) density-density
     E(ev)        X           Y           Z
    0.000000    3.364730    3.629320    3.380832
```

On the 5×4×1 mesh VASP's real part begins with the static tensor:

```
  frequency dependent      REAL DIELECTRIC FUNCTION (independent particle, no local field effects) density-density
     E(ev)        X           Y           Z
    0.000000    3.368726    3.631288    3.386190
```

| Mesh | Distinct points | Bands | Complete to (eV) | Least direct gap (eV) | ε₁(0) along x | Along y | Along z | Mean |
| --- | --- | --- | --- | --- | --- | --- | --- | --- |
| 4×3×1 | 6 | 352 | 25.53 | 1.994 | 3.364 | 3.629 | 3.380 | 3.458 |
| 5×4×1 | 10 | 352 | 25.29 | 1.835 | 3.368 | 3.631 | 3.386 | 3.462 |

A run is complete up to its top band's lowest level, measured from the valence top. VASP rounds the number of bands up to suit its processors, so two meshes can have unlike numbers. The finer mesh is the one used from here on. As a check, the static limit was also summed directly from the dipoles at the mesh's points, as ε = 1 + (8π e²/V) Σ w r²/ΔE, where r² is the squared dipole as a mean over x, y and z, with e² = 14.400 eV Å, V = 607.91 Å³ and w each point's weight with its spins. That gives 3.462, against 3.462 from VASP. Up to 23 eV, where both runs are complete, this sum is 3.360 on the coarser mesh and 3.363 on the finer. The table shows how this sum and the oscillator strengths build up with the transitions' energy.

| Up to (eV) | ε₁(0) so far | Electrons' worth of strength |
| --- | --- | --- |
| 2 | 1.020 | 0.03 |
| 3 | 1.080 | 0.21 |
| 4 | 1.216 | 0.98 |
| 5 | 1.393 | 2.55 |
| 6 | 1.600 | 5.30 |
| 7 | 1.789 | 8.83 |
| 8 | 1.978 | 13.53 |
| 9 | 2.183 | 20.11 |
| 10 | 2.391 | 28.37 |
| 12 | 2.722 | 45.50 |
| 14 | 2.930 | 60.88 |
| 16 | 3.103 | 77.99 |
| 18 | 3.224 | 93.35 |
| 20 | 3.300 | 105.24 |
| 22 | 3.346 | 114.18 |
| 24 | 3.379 | 121.79 |
| 26 | 3.403 | 128.38 |
| 28 | 3.418 | 133.35 |
| 30 | 3.428 | 137.14 |
| all | 3.462 | 159.91 |

A complete set of bands would give about the cell's 334 electrons, so 174 are missing, all in transitions above 25.29 eV. One electron's strength at the energy ΔE adds (4π e² ħ²/mV)/ΔE² = 2.27 eV²/ΔE² to the static permittivity. So the permittivity here is too low, by at most 174 × 2.27/25.29² = 0.62, and by less as far as those transitions lie higher.

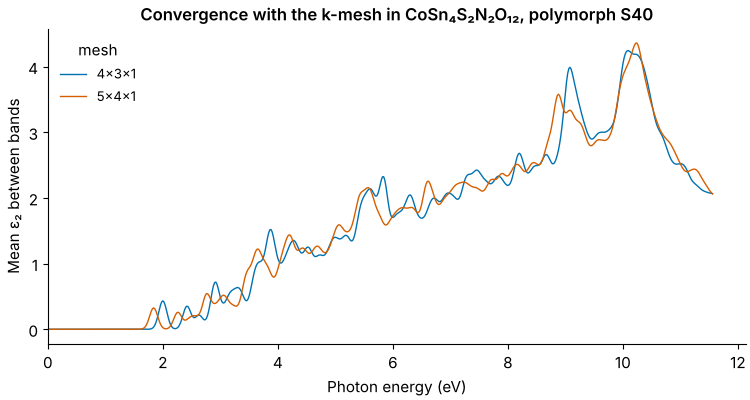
The mean ε₂ of transitions between bands on each k-mesh, as calculated, with no shift and no further smoothing.

#### The gap

The band edges were sought on the finer mesh and in a further run at the held density, at Γ and at the points where the band edges lay without a U. These are VASP's levels in eV round the gap, where the edges and the least direct gap lie.

```
 spin component 1
 k-point     2 :       0.4000    0.5000    0.0000
  band No.  band energies     occupation
    166       2.2406      1.00000
    167       2.8172      1.00000
    168       5.6965      0.00000
    169       5.9598      0.00000
 spin component 2
 k-point     3 :       0.0000    0.0000    0.0000
  band No.  band energies     occupation
    166       1.9654      1.00000
    167       2.3851      1.00000
    168       3.9491      0.00000
    169       5.1191      0.00000
 spin component 1
 k-point     3 :       0.0000    0.0000    0.0000
  band No.  band energies     occupation
    166       1.9654      1.00000
    167       2.3866      1.00000
    168       3.9501      0.00000
    169       5.1209      0.00000
```

So r²SCAN+rVV10+U has the valence top at (0.4, 0.5, 0), spin 1 and the conduction bottom at Γ, spin 2, and its gap is 3.9491 − 2.8172 = 1.132 eV. The least direct gap is 1.563 eV, at Γ, spin 1.

A semilocal functional tends to make gaps too narrow, so the levels were calculated again in the hybrid HSE06, with no U. A gap needs fewer k-points than a spectrum does. It was run at 500 eV on a 3×2×1 mesh, with the points where the band edges lay without a U added at no weight where the mesh lacks them. r²SCAN+U was run first with the same settings and no rVV10, to give the starting orbitals and a gap to compare with.

```
 spin component 1
 k-point     1 :       0.0000    0.0000    0.0000
  band No.  band energies     occupation
    166       1.9774      1.00000
    167       2.3971      1.00000
    168       3.9848      0.00000
    169       5.1515      0.00000
 k-point     2 :       0.3333    0.0000    0.0000
  band No.  band energies     occupation
    166       2.1917      1.00000
    167       2.4943      1.00000
    168       5.1695      0.00000
    169       5.6377      0.00000
 k-point     3 :       0.0000    0.5000    0.0000
  band No.  band energies     occupation
    166       2.0531      1.00000
    167       2.5448      1.00000
    168       5.6444      0.00000
    169       5.7946      0.00000
 k-point     4 :       0.3333    0.5000    0.0000
  band No.  band energies     occupation
    166       2.1816      1.00000
    167       2.7851      1.00000
    168       5.7095      0.00000
    169       5.9383      0.00000
 k-point     5 :       0.4000    0.5000    0.0000
  band No.  band energies     occupation
    166       2.2474      1.00000
    167       2.8256      1.00000
    168       5.7135      0.00000
    169       5.9797      0.00000
 spin component 2
 k-point     1 :       0.0000    0.0000    0.0000
  band No.  band energies     occupation
    166       1.9774      1.00000
    167       2.3944      1.00000
    168       3.9840      0.00000
    169       5.1501      0.00000
 k-point     2 :       0.3333    0.0000    0.0000
  band No.  band energies     occupation
    166       2.1917      1.00000
    167       2.4908      1.00000
    168       5.1668      0.00000
    169       5.6351      0.00000
 k-point     3 :       0.0000    0.5000    0.0000
  band No.  band energies     occupation
    166       2.0531      1.00000
    167       2.5407      1.00000
    168       5.6401      0.00000
    169       5.7881      0.00000
 k-point     4 :       0.3333    0.5000    0.0000
  band No.  band energies     occupation
    166       2.1819      1.00000
    167       2.7798      1.00000
    168       5.7042      0.00000
    169       5.9311      0.00000
 k-point     5 :       0.4000    0.5000    0.0000
  band No.  band energies     occupation
    166       2.2481      1.00000
    167       2.8199      1.00000
    168       5.7085      0.00000
    169       5.9718      0.00000
```

Its gap is 3.9840 − 2.8256 = 1.158 eV, and its least direct gap among these few points 1.588 eV. The hybrid then took these settings and cycles.

```
ENCUT = 500
NBANDS = 192
ISPIN = 2
GGA = PE
LHFCALC = True
HFSCREEN = 0.20787
PRECFOCK = Fast
```

```
       N       E                     dE             d eps       ncg     rms          rms(c)
DAV:   1    -0.339921062192E+03   -0.33992E+03   -0.52650E+00  6528   0.217E+01    0.156E+00
DAV:   2    -0.339995328355E+03   -0.74266E-01   -0.52803E-01  7200   0.658E+00    0.108E+00
DAV:   3    -0.339998456439E+03   -0.31281E-02   -0.46578E-02  6960   0.259E+00    0.834E-01
DAV:   4    -0.339999421831E+03   -0.96539E-03   -0.97913E-03  5584   0.867E-01    0.603E-01
DAV:   5    -0.339999949036E+03   -0.52720E-03   -0.22675E-03  3248   0.561E-01    0.450E-01
DAV:   6    -0.340000229737E+03   -0.28070E-03   -0.13401E-03  2960   0.463E-01    0.337E-01
DAV:   7    -0.340000403635E+03   -0.17390E-03   -0.74888E-04  2880   0.417E-01
   1 F= -.34000040E+03 E0= -.34000040E+03  d E =-.857015E-21  mag=    -0.0000
```

These are its levels at every point that was run.

```
 spin component 1
 k-point     1 :       0.0000    0.0000    0.0000
  band No.  band energies     occupation
    166       1.2105      1.00000
    167       1.8056      1.00000
    168       4.1424      0.00000
    169       5.3926      0.00000
 k-point     2 :       0.3333    0.0000    0.0000
  band No.  band energies     occupation
    166       1.4277      1.00000
    167       1.8589      1.00000
    168       5.4099      0.00000
    169       5.9655      0.00000
 k-point     3 :       0.0000    0.5000    0.0000
  band No.  band energies     occupation
    166       1.2832      1.00000
    167       1.9524      1.00000
    168       5.9855      0.00000
    169       6.1361      0.00000
 k-point     4 :       0.3333    0.5000    0.0000
  band No.  band energies     occupation
    166       1.5410      1.00000
    167       2.1555      1.00000
    168       6.0925      0.00000
    169       6.3226      0.00000
 k-point     5 :       0.4000    0.5000    0.0000
  band No.  band energies     occupation
    166       1.6128      1.00000
    167       2.1911      1.00000
    168       6.0999      0.00000
    169       6.3785      0.00000
 spin component 2
 k-point     1 :       0.0000    0.0000    0.0000
  band No.  band energies     occupation
    166       1.2105      1.00000
    167       1.8040      1.00000
    168       4.1416      0.00000
    169       5.3913      0.00000
 k-point     2 :       0.3333    0.0000    0.0000
  band No.  band energies     occupation
    166       1.4277      1.00000
    167       1.8562      1.00000
    168       5.4074      0.00000
    169       5.9626      0.00000
 k-point     3 :       0.0000    0.5000    0.0000
  band No.  band energies     occupation
    166       1.2832      1.00000
    167       1.9487      1.00000
    168       5.9818      0.00000
    169       6.1314      0.00000
 k-point     4 :       0.3333    0.5000    0.0000
  band No.  band energies     occupation
    166       1.5423      1.00000
    167       2.1506      1.00000
    168       6.0871      0.00000
    169       6.3163      0.00000
 k-point     5 :       0.4000    0.5000    0.0000
  band No.  band energies     occupation
    166       1.6142      1.00000
    167       2.1860      1.00000
    168       6.0948      0.00000
    169       6.3719      0.00000
```

The valence top lies at (0.4, 0.5, 0) in spin 1 and the conduction bottom at Γ in spin 2, so the gap is 4.1416 − 2.1911 = 1.951 eV. Among these points the least direct gap is 2.337 eV, at Γ. At the same settings the hybrid thus changes the gap by +0.792 eV. Those settings, with no rVV10, a lower cutoff and fewer points, take the gap from r²SCAN+rVV10+U's 1.132 to 1.158 eV, which no error bar here covers. Against the gap of the spectrum's own bands, HSE06's lies 1.9505 − 1.1319 = 0.8186 eV higher. Moving all their empty levels up by that puts their least direct gap at 1.563 + 0.819 = 2.38 eV.

These are the gaps within each spin, from the levels of those two runs.

| Spin | r²SCAN+U (eV) | HSE06 (eV) | Change |
| --- | --- | --- | --- |
| 1 | 1.159 | 1.951 | +0.792 |
| 2 | 1.164 | 1.956 | +0.792 |

For an error bar both were run again on a 2×2×1 mesh. First r²SCAN+U, then HSE06:

```
 spin component 1
 k-point     4 :       0.5000    0.5000    0.0000
  band No.  band energies     occupation
    166       2.2870      1.00000
    167       2.8502      1.00000
    168       5.7117      0.00000
    169       6.0088      0.00000
 spin component 2
 k-point     1 :       0.0000    0.0000    0.0000
  band No.  band energies     occupation
    166       1.9670      1.00000
    167       2.3959      1.00000
    168       3.9900      0.00000
    169       5.1527      0.00000
```

```
 spin component 1
 k-point     4 :       0.5000    0.5000    0.0000
  band No.  band energies     occupation
    166       1.6526      1.00000
    167       2.2148      1.00000
    168       6.1022      0.00000
    169       6.4292      0.00000
 spin component 2
 k-point     1 :       0.0000    0.0000    0.0000
  band No.  band energies     occupation
    166       1.2016      1.00000
    167       1.8008      1.00000
    168       4.1535      0.00000
    169       5.3980      0.00000
```

Here the gaps are 3.9900 − 2.8502 = 1.140 eV and 4.1535 − 2.2148 = 1.939 eV, so the hybrid's change is +0.799 eV. HSE06's gaps on the two meshes differ by |1.9505 − 1.9387| = 0.0118 eV.

Spin–orbit coupling was left out, since without a U no p, d or f shell of arsenic or a heavier element makes up 5% of either band edge.

#### Which transitions are allowed

A transition's oscillator strength along an axis is f = ΔE |r|² / (ħ²/2m), with r the dipole between its two states, read from VASP's file WAVEDER. It is added up over degenerate levels, for one spin. ħ²/2m is 3.810 eV Å². Here and below, physical constants are CODATA's. V1 is the highest filled band and C1 the lowest empty one. Here a transition counts as allowed if f reaches 0.05 along some axis, as forbidden if it stays under 0.001, and as weak in between. These are the lowest at the points of the further run, among those from at most the 11 highest filled bands to at most the 7 lowest empty ones, with r²SCAN+rVV10+U's own energies.

At (-0.1, 0.125, 0):

| ΔE (eV) | Spin | From | To | r² along x, y, z (Å²) | f along x | f along y | f along z | Kind |
| --- | --- | --- | --- | --- | --- | --- | --- | --- |
| 1.835 | 1 | V1 (Co d 56%, S p 21% and O p 13%) | C1 (Sn s 38%, O p 25% and O s 24%) | 0.1137, 0.1136, 0.2713 | 0.0547 | 0.0547 | 0.1306 | allowed |
| 1.845 | 2 | V1 (Co d 57%, S p 21% and O p 14%) | C1 (Sn s 38%, O p 25% and O s 24%) | 0.0507, 0.0832, 0.2910 | 0.0246 | 0.0403 | 0.1409 | allowed |
| 2.254 | 1 | V2 (O p 80%) | C1 (Sn s 38%, O p 25% and O s 24%) | 0.0417, 0.0360, 0.2866 | 0.0246 | 0.0213 | 0.1696 | allowed |
| 2.255 | 2 | V2 (O p 80%) | C1 (Sn s 38%, O p 25% and O s 24%) | 0.0404, 0.0366, 0.2823 | 0.0239 | 0.0216 | 0.1671 | allowed |
| 2.447 | 2 | V3 (Co d 68% and O p 17%) | C1 (Sn s 38%, O p 25% and O s 24%) | 0.0420, 0.0167, 0.1147 | 0.0270 | 0.0107 | 0.0737 | allowed |
| 2.466 | 1 | V3 (Co d 70% and O p 15%) | C1 (Sn s 38%, O p 25% and O s 24%) | 0.0634, 0.0311, 0.1026 | 0.0410 | 0.0201 | 0.0664 | allowed |
| 2.604 | 1 | V4 (Co d 63% and O p 28%) | C1 (Sn s 38%, O p 25% and O s 24%) | 0.0445, 0.0075, 0.0273 | 0.0304 | 0.0051 | 0.0187 | weak |
| 2.623 | 2 | V4 (Co d 64% and O p 27%) | C1 (Sn s 38%, O p 25% and O s 24%) | 0.0579, 0.0088, 0.0218 | 0.0399 | 0.0060 | 0.0150 | weak |
| 2.756 | 1 | V5 (O p 78%) | C1 (Sn s 38%, O p 25% and O s 24%) | 0.0775, 0.0925, 0.3619 | 0.0561 | 0.0669 | 0.2618 | allowed |
| 2.760 | 2 | V5 (O p 80%) | C1 (Sn s 38%, O p 25% and O s 24%) | 0.0893, 0.0692, 0.3257 | 0.0647 | 0.0501 | 0.2360 | allowed |
| 2.848 | 1 | V1 (Co d 56%, S p 21% and O p 13%) | C2 (O p 33%, Sn s 30% and O s 16%) | 0.0400, 0.0492, 0.0012 | 0.0299 | 0.0367 | 0.0009 | weak |
| 2.850 | 1 | V6 (O p 47% and Co d 36%) | C1 (Sn s 38%, O p 25% and O s 24%) | 0.0318, 0.0227, 0.1087 | 0.0238 | 0.0170 | 0.0813 | allowed |

At (0.4, 0.5, 0):

| ΔE (eV) | Spin | From | To | r² along x, y, z (Å²) | f along x | f along y | f along z | Kind |
| --- | --- | --- | --- | --- | --- | --- | --- | --- |
| 2.879 | 1 | V1 (Co d 56%, O p 25% and S p 13%) | C1 (Co d 85%) | 0.0327, 0.0070, 0.0002 | 0.0247 | 0.0053 | 0.0002 | weak |
| 2.879 | 2 | V1 (Co d 56%, O p 25% and S p 13%) | C1 (Co d 85%) | 0.0330, 0.0073, 0.0003 | 0.0249 | 0.0055 | 0.0002 | weak |
| 3.139 | 2 | V1 (Co d 56%, O p 25% and S p 13%) | C2 (Co d 74% and O p 12%) | 0.0177, 0.0239, 0.0091 | 0.0146 | 0.0197 | 0.0075 | weak |
| 3.143 | 1 | V1 (Co d 56%, O p 25% and S p 13%) | C2 (Co d 74% and O p 12%) | 0.0178, 0.0256, 0.0089 | 0.0146 | 0.0211 | 0.0073 | weak |
| 3.244 | 1 | V1 (Co d 56%, O p 25% and S p 13%) | C3 (O p 43%, Sn s 25% and S p 15%) | 0.0001, 0.0001, 0.0000 | 0.0000 | 0.0001 | 0.0000 | forbidden |
| 3.249 | 2 | V1 (Co d 56%, O p 25% and S p 13%) | C3 (O p 43%, Sn s 25% and S p 15%) | 0.0001, 0.0001, 0.0001 | 0.0001 | 0.0001 | 0.0001 | forbidden |
| 3.356 | 1 | V1 (Co d 56%, O p 25% and S p 13%) | C4 (Co d 80%) | 0.0383, 0.0595, 0.0023 | 0.0337 | 0.0524 | 0.0021 | allowed |
| 3.357 | 2 | V1 (Co d 56%, O p 25% and S p 13%) | C4 (Co d 80%) | 0.0385, 0.0599, 0.0024 | 0.0339 | 0.0528 | 0.0021 | allowed |
| 3.449 | 2 | V2 (Co d 55%, O p 26% and S p 11%) | C1 (Co d 85%) | 0.0125, 0.0089, 0.0016 | 0.0114 | 0.0081 | 0.0014 | weak |
| 3.456 | 1 | V2 (Co d 56%, O p 26% and S p 11%) | C1 (Co d 85%) | 0.0117, 0.0094, 0.0017 | 0.0106 | 0.0086 | 0.0015 | weak |
| 3.500 | 2 | V3 (O p 81%) | C1 (Co d 85%) | 0.0000, 0.0000, 0.0000 | 0.0000 | 0.0000 | 0.0000 | forbidden |
| 3.505 | 1 | V3 (O p 81%) | C1 (Co d 85%) | 0.0000, 0.0000, 0.0000 | 0.0000 | 0.0000 | 0.0000 | forbidden |

At Γ:

| ΔE (eV) | Spin | From | To | r² along x, y, z (Å²) | f along x | f along y | f along z | Kind |
| --- | --- | --- | --- | --- | --- | --- | --- | --- |
| 1.563 | 1 | V1 (Co d 55%, S p 23% and O p 12%) | C1 (Sn s 40%, O s 26% and O p 21%) | 0.1079, 0.1664, 0.4392 | 0.0443 | 0.0683 | 0.1802 | allowed |
| 1.564 | 2 | V1 (Co d 55%, S p 23% and O p 12%) | C1 (Sn s 40%, O s 26% and O p 20%) | 0.1088, 0.1683, 0.4328 | 0.0447 | 0.0691 | 0.1777 | allowed |
| 1.984 | 2 | V2 (O p 79%) | C1 (Sn s 40%, O s 26% and O p 20%) | 0.0047, 0.0012, 0.4476 | 0.0025 | 0.0006 | 0.2331 | allowed |
| 1.985 | 1 | V2 (O p 79%) | C1 (Sn s 40%, O s 26% and O p 21%) | 0.0047, 0.0012, 0.4477 | 0.0025 | 0.0006 | 0.2332 | allowed |
| 2.172 | 2 | V3 (Co d 70% and O p 16%) | C1 (Sn s 40%, O s 26% and O p 20%) | 0.0223, 0.0088, 0.1089 | 0.0127 | 0.0050 | 0.0621 | allowed |
| 2.178 | 1 | V3 (Co d 70% and O p 16%) | C1 (Sn s 40%, O s 26% and O p 21%) | 0.0205, 0.0080, 0.1085 | 0.0117 | 0.0046 | 0.0620 | allowed |
| 2.260 | 1 | V4 (Co d 66% and O p 25%) | C1 (Sn s 40%, O s 26% and O p 21%) | 0.0840, 0.0003, 0.0310 | 0.0499 | 0.0002 | 0.0184 | weak |
| 2.262 | 2 | V4 (Co d 67% and O p 25%) | C1 (Sn s 40%, O s 26% and O p 20%) | 0.0835, 0.0004, 0.0309 | 0.0496 | 0.0003 | 0.0183 | weak |
| 2.499 | 2 | V5 (O p 79%) | C1 (Sn s 40%, O s 26% and O p 20%) | 0.0005, 0.0060, 0.6496 | 0.0003 | 0.0040 | 0.4261 | allowed |
| 2.500 | 1 | V5 (O p 79%) | C1 (Sn s 40%, O s 26% and O p 21%) | 0.0006, 0.0051, 0.6491 | 0.0004 | 0.0033 | 0.4260 | allowed |
| 2.609 | 2 | V6 (Co d 45%, O p 35% and S p 11%) | C1 (Sn s 40%, O s 26% and O p 20%) | 0.0000, 0.0771, 0.1307 | 0.0000 | 0.0528 | 0.0895 | allowed |
| 2.614 | 1 | V6 (Co d 45%, O p 36% and S p 11%) | C1 (Sn s 40%, O s 26% and O p 21%) | 0.0001, 0.0789, 0.1355 | 0.0000 | 0.0541 | 0.0929 | allowed |

The lowest transition, at Γ, goes from Co d 55%, S p 23% and O p 12% to Sn s 40%, O s 26% and O p 21%. It is allowed, with f = 0.180 along z.

#### The spectrum

These are rows of VASP's imaginary part, every 0.1 eV and then every 0.5, on the 5×4×1 mesh, from just under the gap, before any shift.

```
  frequency dependent IMAGINARY DIELECTRIC FUNCTION (independent particle, no local field effects) density-density
     E(ev)      X         Y         Z
    1.300000    0.000000    0.000000    0.000000
    1.400000    0.000000    0.000000    0.000000
    1.500000    0.000002    0.000002    0.000006
    1.600000    0.000631    0.000719    0.001977
    1.700000    0.026420    0.030659    0.085617
    1.800000    0.151103    0.178718    0.507242
    1.900000    0.118092    0.142508    0.411205
    2.000000    0.012757    0.015671    0.046582
    2.100000    0.008349    0.007493    0.057564
    2.200000    0.065116    0.057857    0.452920
    2.300000    0.079423    0.066672    0.509660
    2.400000    0.094483    0.049014    0.247643
    2.500000    0.179575    0.090302    0.307378
    2.600000    0.228280    0.116381    0.312579
    2.700000    0.264477    0.255948    0.737419
    2.800000    0.316215    0.346510    0.873064
    2.900000    0.340574    0.303707    0.540601
    3.000000    0.485956    0.277293    0.641660
    3.100000    0.543612    0.360655    0.556315
    3.200000    0.344420    0.398802    0.405281
    3.300000    0.375059    0.277562    0.418600
    3.400000    0.965205    0.301227    0.715861
    3.500000    1.451914    0.466130    0.927942
    3.600000    1.854995    0.776831    0.857005
    3.700000    1.719235    0.878071    0.876748
    3.800000    1.101406    0.747633    1.165231
    3.900000    0.765506    0.741522    0.947757
    4.000000    0.878781    0.901475    0.950729
    4.100000    1.211506    1.169424    1.330465
    4.200000    1.281019    1.436347    1.592558
    4.300000    1.078155    1.432490    1.240428
    4.400000    1.335889    1.300808    1.087570
    4.500000    1.580711    1.047090    0.942434
    4.600000    1.468583    0.941389    1.143466
    4.700000    1.290036    1.020860    1.447473
    4.800000    0.971844    1.236100    1.307699
    4.900000    1.076056    1.419258    1.270587
    5.000000    1.515598    1.536916    1.458976
    5.100000    1.423067    1.580561    1.729986
    5.200000    1.083489    1.780638    1.605705
    5.300000    1.073425    2.298414    1.518626
    5.400000    1.236861    3.141492    1.594020
    5.500000    1.215778    3.481389    1.616597
    5.600000    1.257991    3.612998    1.534357
    5.700000    1.490739    2.808416    1.370212
    5.800000    1.486990    2.155540    1.411753
    5.900000    1.481467    1.792314    1.521534
    6.000000    1.618951    1.783062    1.784452
    6.100000    1.712252    1.787559    1.972925
    6.200000    1.909142    1.791596    1.858510
    6.300000    1.922386    1.871835    1.765487
    6.400000    1.817770    1.957745    1.628053
    6.500000    2.006892    2.057598    1.619758
    6.600000    2.417321    2.313200    1.996479
    6.700000    2.106884    2.091480    2.053005
    6.800000    1.928676    1.957041    1.841599
    6.900000    1.880241    2.351171    1.781593
    7.000000    1.897199    2.438499    1.949701
    7.100000    1.959811    2.525514    2.129512
    7.200000    1.990842    2.465326    2.248040
    7.300000    1.777225    2.457135    2.388359
    7.400000    1.839047    2.495900    2.182636
    7.500000    1.895796    2.507503    1.994845
    7.600000    1.854397    2.491039    2.038504
    7.700000    2.081039    2.651595    2.058759
    7.800000    1.933877    2.903109    2.021439
    7.900000    1.870290    3.323229    1.965234
    8.000000    1.967442    3.152981    1.909067
    8.100000    2.094503    3.411119    1.919847
    8.200000    2.128622    3.433744    1.891893
    8.300000    2.058988    3.182104    1.949842
    8.400000    2.070150    3.487037    1.953328
    8.500000    2.199178    3.292964    2.059845
    8.600000    2.470841    3.108347    2.157211
    8.700000    2.740309    3.745400    2.136784
    8.800000    2.762080    4.997877    2.102155
    8.900000    2.824882    5.712387    2.136623
    9.000000    2.782296    5.050688    2.111525
    9.100000    2.796847    5.017222    2.162022
    9.200000    2.616952    4.752339    2.188870
    9.300000    2.422435    4.659707    2.110478
    9.400000    2.384262    4.071530    2.050354
    9.500000    2.535466    3.791445    2.179953
    9.600000    2.494823    3.708581    2.493175
    9.700000    2.634909    3.432190    2.546522
    9.800000    3.023260    3.502875    2.472524
    9.900000    3.539437    3.873213    2.895506
   10.000000    3.937952    4.068565    3.549934
   10.100000    4.152815    3.826959    4.195041
   10.200000    4.468222    3.926640    4.581850
   10.300000    4.194130    3.798207    4.653178
   10.400000    3.699169    3.542177    4.053622
   10.500000    3.486283    3.340219    3.427755
   10.600000    3.224193    3.275916    2.922830
   10.700000    3.085475    3.120946    2.662011
   10.800000    2.894984    2.955845    2.710052
   10.900000    2.572488    2.833372    2.721707
   11.000000    2.302021    2.790340    2.479494
   11.100000    2.149807    2.745442    2.296248
   11.200000    2.236837    2.740268    2.315158
   11.300000    2.213301    2.696178    2.312938
   11.400000    2.082435    2.602785    2.089698
   11.500000    2.041405    2.472110    1.868718
   12.000000    1.986570    1.982993    1.854367
   12.500000    2.435277    2.258552    2.365352
   13.000000    1.945503    2.145996    1.978844
   13.500000    2.112964    1.884380    1.856773
   14.000000    2.335200    2.009069    2.052926
   14.500000    2.230779    1.795663    1.966109
   15.000000    2.223454    1.797188    1.887755
   15.500000    2.233045    1.849295    1.857563
   16.000000    1.930861    1.757612    1.822753
   16.500000    1.611026    1.542609    1.924607
   17.000000    1.547064    1.538469    1.633209
   17.500000    1.417453    1.596702    1.504243
   18.000000    1.392303    1.469102    1.468058
   18.500000    1.287282    1.208082    1.305543
   19.000000    1.129393    1.033226    1.156986
   19.500000    0.993295    0.931478    1.079945
   20.000000    0.939313    0.804937    0.969911
   20.500000    0.823647    0.733258    0.872614
   21.000000    0.767854    0.674126    0.819936
   21.500000    0.697744    0.632946    0.765943
   22.000000    0.694404    0.562052    0.728281
   22.500000    0.617663    0.522950    0.687287
   23.000000    0.594535    0.467276    0.633078
   23.500000    0.567133    0.495475    0.629406
   24.000000    0.554233    0.482471    0.606264
```

Every transition under 30 eV was moved up by the 0.819 eV that brings the gap to HSE06's, with its dipole kept, and ε₁ was found again. That takes the mean static permittivity from 3.46 to 3.23, with principal values from 3.12 to 3.39.

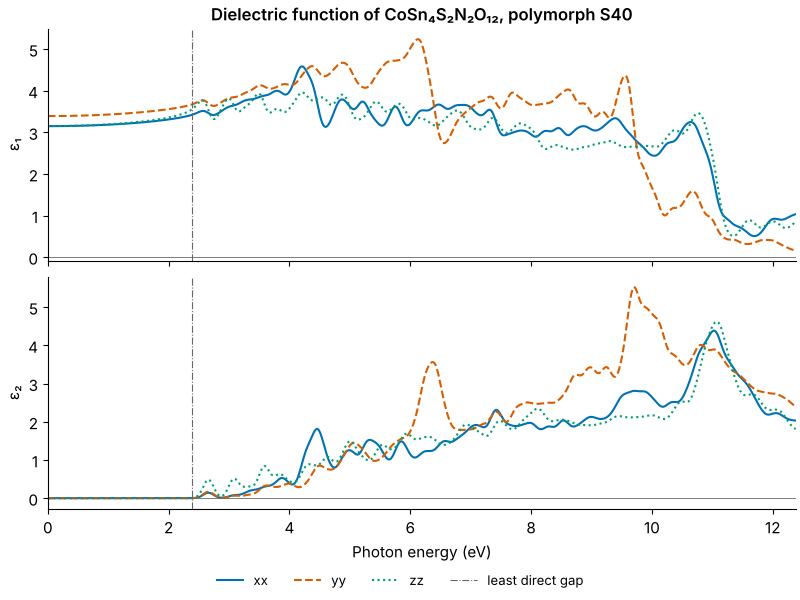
The real (top) and imaginary (bottom) diagonal parts of the dielectric tensor from independent transitions in r²SCAN+rVV10+U, moved up by 0.82 eV to HSE06's gap, smoothed by 0.05 eV.

The table gives the tensor that results, in the axes above, each value as a mean over 0.02 eV. The complex index is n + ik = √ε, the absorption coefficient is α = 4πk/λ, and the reflectance face on is |(√ε − 1)/(√ε + 1)|². In the table n, k and α are those of the mean of the tensor's diagonal, and R is the mean over its three principal polarisations.

| Energy (eV) | ε₁ xx | ε₁ yy | ε₁ zz | ε₁ xy | ε₁ xz | ε₁ yz | ε₂ xx | ε₂ yy | ε₂ zz | ε₂ xy | ε₂ xz | ε₂ yz | n | k | α (1/µm) | R (%) |
| --- | --- | --- | --- | --- | --- | --- | --- | --- | --- | --- | --- | --- | --- | --- | --- | --- |
| 0.0 | 3.15 | 3.39 | 3.15 | -0.01 | -0.03 | 0.01 | 0.00 | 0.00 | 0.00 | 0.00 | 0.00 | 0.00 | 1.797 | 0.000 | 0.00 | 8.1 |
| 0.5 | 3.16 | 3.40 | 3.16 | -0.01 | -0.03 | 0.01 | 0.00 | 0.00 | 0.00 | 0.00 | 0.00 | 0.00 | 1.800 | 0.000 | 0.00 | 8.2 |
| 1.0 | 3.18 | 3.43 | 3.19 | -0.01 | -0.03 | 0.01 | 0.00 | 0.00 | 0.00 | 0.00 | 0.00 | 0.00 | 1.807 | 0.000 | 0.00 | 8.3 |
| 1.4 | 3.22 | 3.46 | 3.24 | -0.01 | -0.03 | 0.01 | 0.00 | 0.00 | 0.00 | 0.00 | 0.00 | 0.00 | 1.818 | 0.000 | 0.00 | 8.4 |
| 1.5 | 3.23 | 3.48 | 3.25 | -0.01 | -0.03 | 0.01 | 0.00 | 0.00 | 0.00 | 0.00 | 0.00 | 0.00 | 1.822 | 0.000 | 0.00 | 8.5 |
| 1.6 | 3.24 | 3.49 | 3.27 | -0.01 | -0.03 | 0.01 | 0.00 | 0.00 | 0.00 | 0.00 | 0.00 | 0.00 | 1.826 | 0.000 | 0.00 | 8.5 |
| 1.7 | 3.26 | 3.50 | 3.28 | -0.02 | -0.03 | 0.01 | 0.00 | 0.00 | 0.00 | 0.00 | 0.00 | 0.00 | 1.830 | 0.000 | 0.00 | 8.6 |
| 1.8 | 3.27 | 3.52 | 3.30 | -0.02 | -0.03 | 0.01 | 0.00 | 0.00 | 0.00 | 0.00 | 0.00 | 0.00 | 1.835 | 0.000 | 0.00 | 8.7 |
| 1.9 | 3.29 | 3.54 | 3.33 | -0.02 | -0.03 | 0.01 | 0.00 | 0.00 | 0.00 | 0.00 | 0.00 | 0.00 | 1.840 | 0.000 | 0.00 | 8.7 |
| 2.0 | 3.31 | 3.56 | 3.36 | -0.02 | -0.02 | 0.01 | 0.00 | 0.00 | 0.00 | 0.00 | 0.00 | 0.00 | 1.846 | 0.000 | 0.00 | 8.8 |
| 2.1 | 3.33 | 3.58 | 3.39 | -0.02 | -0.02 | 0.01 | 0.00 | 0.00 | 0.00 | 0.00 | 0.00 | 0.00 | 1.853 | 0.000 | 0.00 | 8.9 |
| 2.2 | 3.36 | 3.60 | 3.43 | -0.02 | -0.02 | 0.01 | 0.00 | 0.00 | 0.00 | 0.00 | 0.00 | 0.00 | 1.861 | 0.000 | 0.00 | 9.0 |
| 2.3 | 3.38 | 3.63 | 3.48 | -0.02 | -0.01 | 0.01 | 0.00 | 0.00 | 0.00 | 0.00 | 0.00 | 0.00 | 1.871 | 0.000 | 0.00 | 9.2 |
| 2.4 | 3.42 | 3.67 | 3.56 | -0.02 | 0.01 | 0.01 | 0.00 | 0.00 | 0.00 | 0.00 | 0.00 | 0.00 | 1.885 | 0.000 | 0.00 | 9.4 |
| 2.5 | 3.49 | 3.74 | 3.72 | -0.02 | 0.07 | 0.01 | 0.01 | 0.02 | 0.05 | 0.00 | 0.02 | 0.00 | 1.911 | 0.007 | 0.18 | 9.8 |
| 2.6 | 3.53 | 3.79 | 3.81 | -0.02 | 0.08 | 0.01 | 0.12 | 0.15 | 0.42 | 0.00 | 0.19 | 0.00 | 1.927 | 0.060 | 1.58 | 10.1 |
| 2.7 | 3.41 | 3.63 | 3.32 | -0.02 | -0.17 | 0.01 | 0.15 | 0.17 | 0.50 | 0.00 | 0.23 | 0.00 | 1.859 | 0.074 | 2.01 | 9.2 |
| 2.8 | 3.43 | 3.65 | 3.34 | -0.02 | -0.20 | 0.01 | 0.02 | 0.03 | 0.08 | 0.00 | 0.04 | 0.00 | 1.864 | 0.012 | 0.34 | 9.1 |
| 2.9 | 3.54 | 3.75 | 3.65 | -0.02 | -0.15 | 0.01 | 0.00 | 0.00 | 0.03 | 0.00 | 0.00 | 0.00 | 1.909 | 0.003 | 0.09 | 9.8 |
| 3.0 | 3.63 | 3.83 | 3.89 | -0.02 | -0.14 | 0.01 | 0.05 | 0.04 | 0.33 | 0.00 | -0.04 | 0.00 | 1.946 | 0.036 | 1.08 | 10.3 |
| 3.1 | 3.64 | 3.84 | 3.54 | -0.02 | -0.06 | 0.01 | 0.09 | 0.08 | 0.59 | 0.00 | -0.07 | 0.00 | 1.918 | 0.065 | 2.06 | 10.0 |
| 3.2 | 3.73 | 3.90 | 3.51 | -0.02 | -0.01 | 0.01 | 0.09 | 0.05 | 0.28 | 0.00 | 0.01 | 0.00 | 1.926 | 0.036 | 1.17 | 10.0 |
| 3.3 | 3.79 | 3.97 | 3.65 | -0.02 | -0.03 | 0.01 | 0.17 | 0.09 | 0.31 | 0.00 | 0.07 | 0.00 | 1.951 | 0.049 | 1.64 | 10.4 |
| 3.4 | 3.79 | 4.03 | 3.76 | -0.02 | -0.09 | 0.01 | 0.22 | 0.11 | 0.29 | 0.00 | 0.13 | 0.00 | 1.966 | 0.053 | 1.81 | 10.7 |
| 3.5 | 3.86 | 4.16 | 4.04 | -0.02 | -0.18 | 0.01 | 0.24 | 0.21 | 0.59 | 0.00 | 0.13 | 0.00 | 2.006 | 0.086 | 3.05 | 11.3 |
| 3.6 | 3.88 | 4.08 | 3.57 | -0.02 | -0.30 | 0.01 | 0.32 | 0.35 | 0.94 | 0.00 | 0.08 | 0.01 | 1.964 | 0.137 | 5.01 | 10.8 |
| 3.7 | 3.94 | 4.04 | 3.46 | -0.01 | -0.33 | 0.00 | 0.33 | 0.31 | 0.56 | 0.00 | -0.07 | 0.00 | 1.955 | 0.101 | 3.80 | 10.5 |
| 3.8 | 4.03 | 4.10 | 3.60 | -0.02 | -0.30 | 0.01 | 0.46 | 0.28 | 0.63 | 0.00 | -0.21 | 0.00 | 1.981 | 0.115 | 4.43 | 11.0 |
| 3.9 | 3.90 | 4.17 | 3.45 | -0.02 | -0.11 | 0.01 | 0.57 | 0.34 | 0.62 | 0.00 | -0.28 | 0.00 | 1.964 | 0.130 | 5.12 | 10.8 |
| 4.0 | 3.93 | 4.14 | 3.57 | -0.02 | -0.03 | 0.01 | 0.37 | 0.40 | 0.42 | 0.00 | -0.18 | 0.00 | 1.972 | 0.100 | 4.07 | 10.8 |
| 4.1 | 4.32 | 4.15 | 3.77 | -0.02 | -0.03 | 0.01 | 0.34 | 0.30 | 0.42 | 0.00 | -0.12 | 0.00 | 2.021 | 0.087 | 3.63 | 11.5 |
| 4.2 | 4.67 | 4.37 | 4.02 | -0.02 | -0.04 | 0.01 | 0.86 | 0.28 | 0.64 | 0.00 | -0.13 | 0.00 | 2.091 | 0.142 | 6.07 | 12.7 |
| 4.3 | 4.41 | 4.54 | 3.83 | -0.03 | -0.01 | 0.01 | 1.38 | 0.43 | 0.92 | 0.00 | -0.04 | 0.00 | 2.076 | 0.219 | 9.56 | 12.8 |
| 4.4 | 4.16 | 4.63 | 3.74 | -0.01 | -0.14 | 0.01 | 1.74 | 0.72 | 0.86 | -0.02 | -0.05 | 0.00 | 2.061 | 0.268 | 11.93 | 12.8 |
| 4.5 | 3.36 | 4.39 | 3.83 | 0.00 | -0.19 | 0.01 | 1.85 | 0.90 | 0.85 | 0.01 | -0.14 | 0.00 | 1.988 | 0.301 | 13.74 | 12.1 |
| 4.6 | 3.06 | 4.33 | 3.83 | -0.03 | -0.16 | 0.01 | 1.20 | 0.77 | 1.11 | 0.01 | -0.32 | 0.00 | 1.952 | 0.262 | 12.22 | 11.1 |
| 4.7 | 3.32 | 4.44 | 3.58 | -0.03 | 0.12 | 0.01 | 0.79 | 0.73 | 1.01 | 0.00 | -0.38 | 0.00 | 1.957 | 0.216 | 10.28 | 11.0 |
| 4.8 | 3.75 | 4.64 | 3.84 | -0.02 | 0.25 | 0.01 | 0.82 | 0.85 | 0.92 | 0.00 | -0.12 | 0.00 | 2.030 | 0.213 | 10.36 | 12.0 |
| 4.9 | 3.81 | 4.69 | 3.94 | -0.02 | 0.13 | 0.01 | 1.17 | 1.11 | 1.26 | 0.00 | 0.05 | 0.00 | 2.056 | 0.287 | 14.25 | 12.7 |
| 5.0 | 3.61 | 4.57 | 3.62 | -0.02 | -0.04 | 0.01 | 1.30 | 1.41 | 1.58 | 0.01 | 0.04 | 0.00 | 2.014 | 0.355 | 17.97 | 12.5 |
| 5.1 | 3.52 | 4.23 | 3.26 | -0.04 | -0.05 | 0.01 | 1.11 | 1.46 | 1.31 | 0.00 | -0.10 | 0.00 | 1.945 | 0.333 | 17.21 | 11.4 |
| 5.2 | 3.82 | 4.08 | 3.33 | -0.03 | 0.03 | 0.01 | 1.23 | 1.31 | 1.11 | -0.01 | -0.11 | 0.00 | 1.960 | 0.310 | 16.34 | 11.5 |
| 5.3 | 3.57 | 4.06 | 3.48 | -0.02 | 0.07 | 0.01 | 1.58 | 1.09 | 0.95 | 0.00 | -0.01 | 0.00 | 1.948 | 0.309 | 16.62 | 11.4 |
| 5.4 | 3.33 | 4.29 | 3.76 | -0.03 | -0.10 | 0.01 | 1.48 | 0.95 | 1.09 | 0.00 | 0.05 | 0.00 | 1.970 | 0.297 | 16.27 | 11.7 |
| 5.5 | 3.15 | 4.50 | 3.69 | -0.03 | -0.14 | 0.01 | 1.36 | 1.02 | 1.42 | 0.00 | -0.15 | 0.01 | 1.971 | 0.321 | 17.90 | 11.8 |
| 5.6 | 3.20 | 4.69 | 3.44 | -0.03 | 0.02 | 0.00 | 1.02 | 1.18 | 1.35 | 0.00 | -0.20 | 0.01 | 1.967 | 0.301 | 17.10 | 11.5 |
| 5.7 | 3.60 | 4.72 | 3.58 | -0.03 | 0.04 | 0.00 | 1.01 | 1.40 | 1.25 | 0.00 | -0.11 | 0.00 | 2.014 | 0.303 | 17.51 | 12.2 |
| 5.8 | 3.63 | 4.73 | 3.72 | -0.04 | 0.06 | 0.00 | 1.48 | 1.51 | 1.40 | -0.01 | -0.11 | 0.00 | 2.038 | 0.359 | 21.13 | 12.9 |
| 5.9 | 3.17 | 4.77 | 3.59 | -0.03 | 0.06 | 0.01 | 1.47 | 1.58 | 1.71 | -0.01 | -0.06 | 0.00 | 2.000 | 0.397 | 23.72 | 12.6 |
| 6.0 | 3.18 | 5.03 | 3.29 | -0.03 | 0.03 | 0.00 | 1.11 | 1.71 | 1.65 | -0.01 | -0.02 | 0.02 | 1.993 | 0.374 | 22.72 | 12.3 |
| 6.1 | 3.44 | 5.25 | 3.34 | -0.04 | -0.01 | -0.02 | 1.04 | 2.15 | 1.51 | -0.01 | -0.05 | 0.01 | 2.039 | 0.384 | 23.72 | 12.9 |
| 6.2 | 3.55 | 5.18 | 3.34 | -0.04 | -0.02 | -0.02 | 1.22 | 2.98 | 1.59 | -0.02 | -0.07 | 0.00 | 2.060 | 0.468 | 29.43 | 13.8 |
| 6.3 | 3.51 | 4.43 | 3.26 | -0.04 | -0.03 | -0.04 | 1.23 | 3.47 | 1.61 | -0.03 | -0.11 | -0.01 | 2.002 | 0.526 | 33.60 | 13.7 |
| 6.4 | 3.63 | 3.58 | 3.14 | -0.02 | 0.04 | -0.03 | 1.24 | 3.66 | 1.56 | -0.04 | -0.16 | -0.07 | 1.939 | 0.556 | 36.03 | 13.6 |
| 6.5 | 3.69 | 2.72 | 3.20 | -0.01 | 0.13 | 0.02 | 1.45 | 2.98 | 1.38 | -0.03 | -0.09 | -0.07 | 1.864 | 0.520 | 34.25 | 12.6 |
| 6.6 | 3.53 | 2.74 | 3.36 | -0.01 | 0.09 | 0.04 | 1.51 | 2.25 | 1.40 | -0.02 | 0.02 | -0.05 | 1.851 | 0.464 | 31.05 | 11.5 |
| 6.7 | 3.61 | 3.04 | 3.48 | -0.01 | -0.01 | 0.05 | 1.45 | 1.82 | 1.49 | -0.01 | 0.00 | -0.03 | 1.886 | 0.421 | 28.59 | 11.4 |
| 6.8 | 3.66 | 3.32 | 3.55 | -0.02 | 0.00 | 0.04 | 1.60 | 1.79 | 1.72 | -0.01 | -0.07 | -0.01 | 1.926 | 0.442 | 30.50 | 12.0 |
| 6.9 | 3.67 | 3.47 | 3.34 | -0.02 | 0.03 | 0.04 | 1.69 | 1.78 | 1.96 | -0.01 | -0.05 | 0.00 | 1.928 | 0.470 | 32.90 | 12.3 |
| 7.0 | 3.61 | 3.57 | 3.11 | -0.01 | 0.02 | 0.03 | 1.88 | 1.80 | 1.88 | -0.01 | -0.05 | 0.00 | 1.914 | 0.484 | 34.32 | 12.3 |
| 7.1 | 3.45 | 3.72 | 3.07 | -0.01 | 0.01 | 0.03 | 1.93 | 1.85 | 1.78 | -0.01 | -0.02 | -0.01 | 1.910 | 0.484 | 34.86 | 12.2 |
| 7.2 | 3.38 | 3.73 | 3.06 | -0.01 | -0.05 | 0.04 | 1.84 | 1.95 | 1.66 | 0.00 | -0.05 | 0.00 | 1.902 | 0.478 | 34.90 | 12.0 |
| 7.3 | 3.60 | 3.88 | 3.29 | -0.02 | -0.06 | 0.03 | 1.92 | 2.00 | 1.60 | 0.00 | -0.13 | 0.01 | 1.953 | 0.471 | 34.84 | 12.6 |
| 7.4 | 3.36 | 3.78 | 3.37 | -0.02 | 0.07 | 0.02 | 2.40 | 2.32 | 1.94 | 0.00 | -0.22 | 0.00 | 1.957 | 0.568 | 42.57 | 13.7 |
| 7.5 | 2.90 | 3.50 | 3.08 | -0.03 | 0.16 | 0.03 | 2.17 | 2.15 | 2.06 | 0.00 | -0.07 | 0.00 | 1.867 | 0.570 | 43.31 | 12.6 |
| 7.6 | 2.95 | 3.78 | 2.95 | -0.03 | 0.09 | 0.03 | 1.94 | 1.91 | 1.87 | -0.01 | -0.06 | 0.00 | 1.867 | 0.511 | 39.34 | 12.0 |
| 7.7 | 2.99 | 4.02 | 3.09 | -0.03 | 0.15 | 0.04 | 1.89 | 2.27 | 1.78 | -0.01 | -0.01 | 0.01 | 1.907 | 0.519 | 40.53 | 12.5 |
| 7.8 | 3.05 | 3.82 | 3.24 | -0.04 | 0.04 | 0.04 | 1.89 | 2.43 | 1.91 | -0.02 | 0.07 | 0.02 | 1.915 | 0.542 | 42.88 | 12.8 |
| 7.9 | 3.04 | 3.76 | 3.17 | -0.02 | -0.03 | 0.02 | 1.94 | 2.51 | 2.11 | -0.03 | -0.01 | 0.03 | 1.911 | 0.573 | 45.85 | 13.1 |
| 8.0 | 2.95 | 3.64 | 3.10 | -0.01 | 0.00 | 0.00 | 2.00 | 2.49 | 2.21 | -0.01 | -0.07 | 0.01 | 1.892 | 0.590 | 47.87 | 13.1 |
| 8.1 | 2.86 | 3.66 | 2.89 | -0.03 | 0.06 | 0.02 | 1.83 | 2.47 | 2.39 | 0.00 | -0.05 | -0.01 | 1.869 | 0.596 | 48.94 | 12.9 |
| 8.2 | 3.05 | 3.69 | 2.58 | -0.03 | 0.03 | 0.03 | 1.80 | 2.48 | 2.23 | -0.02 | -0.01 | 0.01 | 1.857 | 0.585 | 48.59 | 12.7 |
| 8.3 | 3.01 | 3.69 | 2.62 | -0.02 | 0.02 | 0.02 | 1.91 | 2.51 | 2.01 | -0.02 | -0.04 | 0.02 | 1.855 | 0.577 | 48.58 | 12.5 |
| 8.4 | 3.08 | 3.80 | 2.71 | -0.02 | 0.05 | 0.01 | 1.83 | 2.49 | 2.02 | -0.02 | -0.04 | 0.01 | 1.875 | 0.563 | 47.97 | 12.6 |
| 8.5 | 3.11 | 3.94 | 2.66 | -0.02 | 0.03 | 0.01 | 2.06 | 2.64 | 2.07 | -0.01 | 0.01 | 0.00 | 1.895 | 0.595 | 51.24 | 13.2 |
| 8.6 | 2.88 | 4.06 | 2.61 | -0.02 | -0.05 | 0.02 | 1.98 | 2.83 | 2.03 | 0.00 | -0.03 | -0.01 | 1.884 | 0.605 | 52.77 | 13.1 |
| 8.7 | 3.03 | 3.91 | 2.57 | -0.04 | -0.02 | 0.02 | 1.85 | 3.28 | 1.98 | -0.01 | -0.11 | 0.00 | 1.887 | 0.627 | 55.29 | 13.4 |
| 8.8 | 3.13 | 3.64 | 2.62 | -0.03 | 0.06 | 0.03 | 1.94 | 3.17 | 1.90 | -0.02 | -0.15 | 0.00 | 1.876 | 0.622 | 55.51 | 13.2 |
| 8.9 | 3.16 | 3.73 | 2.65 | -0.03 | 0.13 | 0.02 | 2.07 | 3.33 | 1.92 | -0.02 | -0.08 | 0.01 | 1.896 | 0.644 | 58.09 | 13.7 |
| 9.0 | 3.06 | 3.42 | 2.69 | -0.02 | 0.11 | 0.01 | 2.15 | 3.48 | 1.89 | -0.01 | -0.01 | 0.00 | 1.872 | 0.670 | 61.07 | 13.8 |
| 9.1 | 3.04 | 3.37 | 2.73 | -0.03 | 0.09 | 0.02 | 2.07 | 3.20 | 1.94 | -0.01 | 0.02 | -0.01 | 1.861 | 0.646 | 59.61 | 13.4 |
| 9.2 | 3.14 | 3.57 | 2.74 | -0.04 | 0.04 | 0.04 | 2.07 | 3.43 | 1.96 | -0.01 | 0.07 | -0.01 | 1.892 | 0.657 | 61.26 | 13.8 |
| 9.3 | 3.28 | 3.25 | 2.81 | -0.04 | -0.06 | 0.03 | 2.16 | 3.39 | 2.04 | -0.01 | 0.03 | 0.00 | 1.887 | 0.670 | 63.19 | 14.1 |
| 9.4 | 3.37 | 3.69 | 2.74 | -0.05 | -0.10 | 0.03 | 2.41 | 3.06 | 2.15 | -0.02 | -0.07 | -0.01 | 1.924 | 0.660 | 62.86 | 14.3 |
| 9.5 | 3.21 | 4.28 | 2.65 | -0.02 | -0.02 | 0.05 | 2.71 | 3.60 | 2.15 | -0.03 | -0.18 | -0.01 | 1.973 | 0.715 | 68.82 | 15.4 |
| 9.6 | 3.01 | 4.47 | 2.64 | -0.01 | 0.09 | 0.05 | 2.75 | 4.73 | 2.10 | 0.01 | -0.15 | 0.00 | 2.003 | 0.797 | 77.59 | 16.5 |
| 9.7 | 2.85 | 3.13 | 2.66 | -0.05 | 0.13 | 0.04 | 2.83 | 5.78 | 2.13 | 0.03 | -0.09 | 0.00 | 1.933 | 0.925 | 90.99 | 17.7 |
| 9.8 | 2.72 | 2.25 | 2.66 | -0.08 | 0.09 | 0.05 | 2.78 | 5.06 | 2.11 | 0.00 | -0.02 | -0.01 | 1.833 | 0.905 | 89.90 | 17.0 |
| 9.9 | 2.57 | 2.06 | 2.68 | -0.07 | 0.06 | 0.06 | 2.81 | 5.04 | 2.16 | -0.01 | -0.06 | -0.01 | 1.812 | 0.921 | 92.39 | 17.2 |
| 10.0 | 2.43 | 1.66 | 2.67 | -0.08 | 0.07 | 0.07 | 2.64 | 4.79 | 2.17 | -0.01 | -0.08 | 0.00 | 1.756 | 0.911 | 92.38 | 16.8 |
| 10.1 | 2.44 | 1.35 | 2.63 | -0.08 | 0.12 | 0.07 | 2.46 | 4.72 | 2.13 | -0.02 | -0.09 | 0.00 | 1.719 | 0.904 | 92.52 | 16.6 |
| 10.2 | 2.67 | 0.90 | 2.78 | -0.09 | 0.17 | 0.09 | 2.36 | 4.19 | 2.05 | -0.01 | -0.02 | 0.00 | 1.686 | 0.850 | 87.88 | 16.2 |
| 10.3 | 2.77 | 1.17 | 2.99 | -0.12 | 0.07 | 0.09 | 2.52 | 3.76 | 2.15 | 0.00 | 0.03 | 0.01 | 1.725 | 0.816 | 85.14 | 15.8 |
| 10.4 | 2.79 | 1.17 | 3.09 | -0.15 | 0.06 | 0.11 | 2.50 | 3.73 | 2.43 | -0.02 | -0.07 | 0.00 | 1.743 | 0.828 | 87.32 | 16.2 |
| 10.5 | 3.08 | 1.24 | 2.93 | -0.21 | 0.11 | 0.13 | 2.58 | 3.49 | 2.56 | -0.05 | -0.09 | 0.02 | 1.757 | 0.818 | 87.08 | 16.0 |
| 10.6 | 3.24 | 1.52 | 3.07 | -0.22 | 0.19 | 0.14 | 2.95 | 3.48 | 2.47 | -0.15 | -0.07 | 0.02 | 1.812 | 0.819 | 87.97 | 16.3 |
| 10.7 | 3.26 | 1.63 | 3.43 | -0.21 | 0.23 | 0.21 | 3.44 | 3.78 | 2.79 | -0.24 | 0.01 | 0.03 | 1.886 | 0.885 | 95.97 | 17.9 |
| 10.8 | 2.87 | 1.29 | 3.49 | -0.09 | 0.20 | 0.28 | 3.90 | 4.08 | 3.42 | -0.32 | 0.11 | 0.14 | 1.888 | 1.007 | 110.21 | 20.0 |
| 10.9 | 2.54 | 0.98 | 3.12 | -0.02 | 0.10 | 0.23 | 4.10 | 3.88 | 4.10 | -0.28 | 0.15 | 0.30 | 1.845 | 1.091 | 120.56 | 21.1 |
| 11.0 | 2.05 | 0.96 | 2.50 | 0.01 | 0.03 | 0.10 | 4.42 | 3.90 | 4.51 | -0.29 | 0.15 | 0.37 | 1.801 | 1.188 | 132.41 | 22.4 |
| 11.1 | 1.23 | 0.59 | 1.58 | 0.07 | -0.08 | -0.01 | 4.29 | 3.85 | 4.69 | -0.31 | 0.04 | 0.41 | 1.667 | 1.283 | 144.31 | 23.9 |
| 11.2 | 0.96 | 0.45 | 0.77 | 0.17 | 0.06 | -0.20 | 3.75 | 3.58 | 4.18 | -0.27 | -0.08 | 0.37 | 1.522 | 1.261 | 143.12 | 23.3 |
| 11.3 | 0.85 | 0.41 | 0.51 | 0.21 | 0.12 | -0.28 | 3.54 | 3.36 | 3.53 | -0.19 | 0.05 | 0.19 | 1.435 | 1.211 | 138.74 | 22.5 |
| 11.4 | 0.74 | 0.42 | 0.51 | 0.20 | 0.04 | -0.23 | 3.27 | 3.29 | 3.00 | -0.11 | 0.07 | 0.07 | 1.377 | 1.158 | 133.76 | 21.3 |
| 11.5 | 0.69 | 0.32 | 0.75 | 0.17 | 0.01 | -0.16 | 3.11 | 3.15 | 2.68 | -0.07 | 0.05 | 0.03 | 1.347 | 1.107 | 129.00 | 20.0 |
| 11.6 | 0.56 | 0.31 | 0.93 | 0.16 | -0.03 | -0.13 | 2.94 | 2.99 | 2.70 | -0.07 | -0.04 | 0.03 | 1.329 | 1.081 | 127.10 | 19.5 |
| 11.7 | 0.49 | 0.35 | 0.81 | 0.16 | 0.10 | -0.11 | 2.63 | 2.84 | 2.74 | -0.04 | -0.12 | 0.02 | 1.292 | 1.059 | 125.63 | 19.0 |
| 11.8 | 0.57 | 0.42 | 0.68 | 0.13 | 0.23 | -0.10 | 2.35 | 2.79 | 2.52 | -0.01 | 0.00 | 0.03 | 1.258 | 1.014 | 121.28 | 17.9 |
| 11.9 | 0.79 | 0.41 | 0.79 | 0.12 | 0.15 | -0.10 | 2.16 | 2.76 | 2.31 | -0.02 | 0.11 | 0.02 | 1.257 | 0.959 | 115.62 | 16.4 |
| 12.0 | 0.94 | 0.42 | 0.88 | 0.11 | 0.13 | -0.10 | 2.22 | 2.73 | 2.31 | -0.01 | 0.12 | 0.01 | 1.280 | 0.946 | 115.04 | 16.1 |
| 12.1 | 0.90 | 0.32 | 0.81 | 0.10 | 0.06 | -0.09 | 2.23 | 2.72 | 2.33 | -0.01 | 0.18 | -0.01 | 1.264 | 0.959 | 117.63 | 16.5 |
| 12.2 | 0.90 | 0.27 | 0.67 | 0.10 | 0.01 | -0.07 | 2.11 | 2.62 | 2.14 | -0.01 | 0.11 | 0.00 | 1.222 | 0.937 | 115.83 | 16.0 |
| 12.3 | 0.99 | 0.18 | 0.74 | 0.09 | 0.02 | -0.07 | 2.04 | 2.50 | 1.90 | 0.00 | 0.11 | -0.01 | 1.200 | 0.895 | 111.60 | 15.1 |
| 12.5 | 1.07 | 0.18 | 1.05 | 0.07 | -0.01 | -0.05 | 2.00 | 2.09 | 1.73 | 0.00 | 0.11 | 0.01 | 1.195 | 0.812 | 102.85 | 13.3 |
| 13.0 | 1.38 | 0.86 | 1.42 | 0.09 | -0.11 | -0.08 | 1.90 | 2.11 | 1.98 | 0.01 | 0.16 | 0.06 | 1.334 | 0.748 | 98.59 | 11.4 |
| 13.5 | 0.99 | 0.57 | 1.22 | -0.09 | 0.04 | 0.02 | 2.50 | 2.24 | 2.77 | 0.19 | -0.28 | -0.16 | 1.341 | 0.934 | 127.79 | 15.6 |
| 14.0 | 1.24 | 0.54 | 0.84 | 0.02 | 0.17 | 0.00 | 1.90 | 1.84 | 1.85 | 0.01 | 0.02 | 0.04 | 1.211 | 0.769 | 109.06 | 12.0 |
| 14.5 | 1.13 | 0.56 | 1.05 | 0.02 | 0.10 | -0.05 | 2.24 | 1.99 | 1.97 | 0.03 | 0.05 | -0.01 | 1.260 | 0.821 | 120.69 | 13.1 |
| 15.0 | 0.92 | 0.62 | 0.93 | -0.01 | -0.01 | -0.02 | 2.39 | 2.08 | 2.06 | 0.02 | 0.01 | 0.00 | 1.254 | 0.867 | 131.75 | 14.0 |
| 15.5 | 0.75 | 0.38 | 0.82 | -0.01 | -0.09 | -0.02 | 2.23 | 1.83 | 2.19 | 0.02 | -0.02 | 0.00 | 1.191 | 0.876 | 137.63 | 14.7 |
| 16.0 | 0.62 | 0.46 | 0.74 | 0.02 | -0.03 | -0.02 | 2.26 | 1.92 | 2.01 | 0.05 | 0.00 | 0.02 | 1.175 | 0.878 | 142.36 | 14.6 |
| 16.5 | 0.21 | 0.32 | 0.60 | 0.00 | 0.01 | 0.01 | 2.29 | 1.82 | 1.94 | 0.03 | -0.03 | 0.01 | 1.101 | 0.915 | 153.05 | 16.2 |
| 17.0 | 0.04 | 0.32 | 0.50 | -0.04 | 0.05 | -0.02 | 1.83 | 1.84 | 1.91 | -0.01 | 0.00 | 0.00 | 1.041 | 0.893 | 153.84 | 16.3 |
| 17.5 | 0.14 | 0.18 | 0.17 | 0.01 | 0.03 | -0.03 | 1.60 | 1.53 | 1.81 | 0.00 | 0.08 | 0.00 | 0.954 | 0.864 | 153.28 | 16.4 |
| 18.0 | 0.14 | 0.18 | 0.15 | 0.00 | 0.03 | 0.00 | 1.51 | 1.56 | 1.56 | -0.01 | 0.08 | -0.02 | 0.925 | 0.836 | 152.48 | 16.0 |
| 18.5 | 0.12 | 0.00 | 0.22 | 0.04 | -0.02 | 0.01 | 1.38 | 1.48 | 1.44 | 0.01 | 0.08 | 0.01 | 0.881 | 0.814 | 152.65 | 16.1 |
| 19.0 | 0.04 | -0.16 | 0.13 | 0.00 | -0.07 | 0.01 | 1.27 | 1.32 | 1.41 | 0.00 | 0.05 | 0.00 | 0.819 | 0.816 | 157.05 | 17.7 |
| 19.5 | -0.02 | -0.21 | 0.05 | 0.01 | -0.06 | -0.01 | 1.17 | 1.08 | 1.24 | -0.02 | -0.01 | 0.01 | 0.743 | 0.783 | 154.75 | 18.9 |
| 20.0 | 0.01 | -0.09 | 0.07 | 0.00 | -0.03 | -0.01 | 1.06 | 0.92 | 1.12 | 0.01 | -0.01 | -0.02 | 0.718 | 0.721 | 146.14 | 17.5 |
| 20.5 | 0.06 | -0.09 | 0.11 | -0.01 | -0.01 | 0.00 | 0.95 | 0.84 | 1.00 | -0.01 | -0.02 | 0.00 | 0.693 | 0.673 | 139.84 | 16.8 |
| 21.0 | 0.05 | 0.00 | 0.11 | 0.00 | -0.01 | -0.01 | 0.86 | 0.75 | 0.95 | 0.00 | -0.02 | -0.01 | 0.674 | 0.633 | 134.83 | 16.0 |
| 21.5 | 0.12 | 0.04 | 0.15 | 0.01 | 0.00 | 0.01 | 0.82 | 0.72 | 0.86 | 0.02 | -0.01 | 0.02 | 0.675 | 0.593 | 129.18 | 14.6 |
| 22.0 | 0.15 | 0.10 | 0.18 | -0.01 | -0.05 | -0.01 | 0.76 | 0.62 | 0.83 | -0.01 | 0.00 | 0.01 | 0.669 | 0.553 | 123.31 | 13.6 |
| 22.5 | 0.21 | 0.12 | 0.21 | 0.01 | -0.02 | 0.00 | 0.67 | 0.62 | 0.75 | -0.01 | 0.00 | 0.00 | 0.665 | 0.512 | 116.74 | 12.5 |
| 23.0 | 0.16 | 0.17 | 0.21 | 0.00 | -0.01 | 0.00 | 0.66 | 0.56 | 0.70 | 0.01 | 0.01 | 0.00 | 0.651 | 0.492 | 114.81 | 12.4 |
| 23.5 | 0.22 | 0.22 | 0.27 | 0.00 | -0.02 | -0.01 | 0.63 | 0.51 | 0.69 | 0.01 | 0.01 | 0.00 | 0.667 | 0.456 | 108.64 | 10.8 |
| 24.0 | 0.25 | 0.26 | 0.27 | 0.00 | -0.03 | 0.00 | 0.59 | 0.46 | 0.64 | 0.00 | -0.01 | 0.01 | 0.663 | 0.424 | 103.15 | 10.0 |
| 24.5 | 0.27 | 0.28 | 0.23 | -0.01 | -0.01 | -0.01 | 0.56 | 0.47 | 0.65 | 0.00 | -0.01 | 0.00 | 0.663 | 0.422 | 104.77 | 9.9 |
| 25.0 | 0.27 | 0.29 | 0.21 | 0.00 | -0.03 | 0.00 | 0.57 | 0.48 | 0.58 | -0.01 | -0.01 | 0.00 | 0.654 | 0.415 | 105.21 | 10.1 |

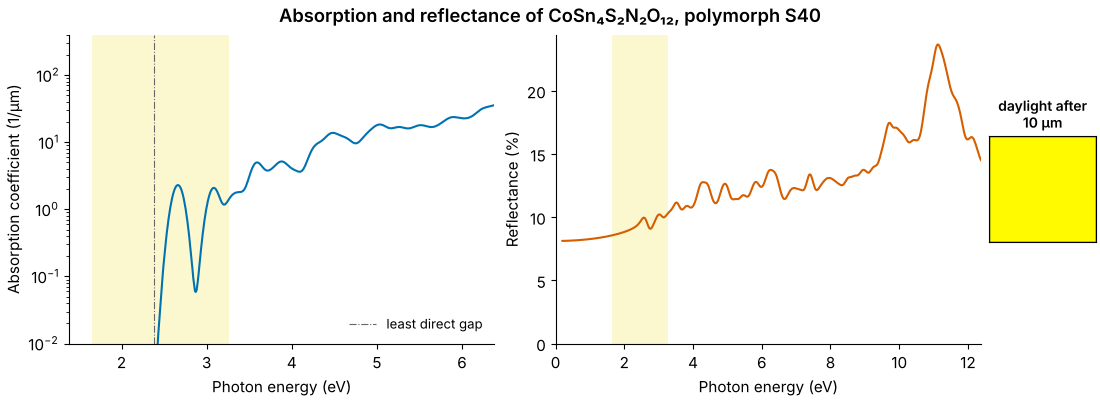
The absorption coefficient of the mean permittivity (left), and the reflectance face on as a mean over polarisations, smoothed by 0.05 eV (middle), moved up by 0.82 eV to HSE06's gap. Yellow marks the visible range. The square is the colour of daylight after 10 µm of the crystal, with no loss to reflection.

Daylight that has passed 10 µm of the crystal has the CIELAB coordinates L* 97, a* -15, b* 96, which is yellow. With no shift it has L* 36, a* 50, b* 62, which is dark orange. Daylight and the eye are the CIE's standards, D65 and the observer of 1931.

These are the most prominent peaks of the mean ε₂ between bands below 12 eV, after smoothing by 0.1 eV. The shares are those of the transitions within 0.25 eV of each, by the shells on which they start and end.

| Energy (eV) | ε₂ | Largest shares |
| --- | --- | --- |
| 2.66 | 0.19 | Co d → Sn s 21%, Co d → O p 15% and Co d → O s 13% |
| 6.36 | 2.06 | O p → O p 23%, O p → Co d 22% and O p → Sn s 13% |
| 9.76 | 3.38 | O p → O p 20% and O p → Sn p 18% |
| 11.02 | 4.17 | O p → O p 17%, O p → Sn p 12% and N p → N p 11% |

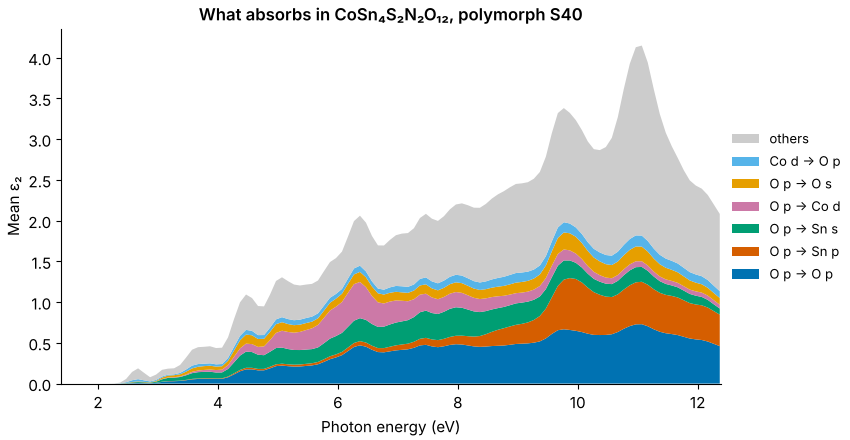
The mean ε₂, moved up by 0.82 eV to HSE06's gap, smoothed by 0.1 eV and split by the shells on which its transitions start and end. The shares are those at the coarser mesh's points, by the states' weights in the atoms' spheres.

#### Energy loss and films

A fast electron loses energy in proportion to −Im(1/ε), which peaks at a plasmon, where ε₁ passes through zero. A peak at which ε₁ stays far from zero comes from transitions between bands, and the main plasmon can lie above the range shown. Local fields, which are left out, move such peaks, and transitions above 30 eV count here only by their static part. The curve is highest near the end of its range, and isn't reliable there, since local fields can damp such a rise strongly and the calculated bands are running out.

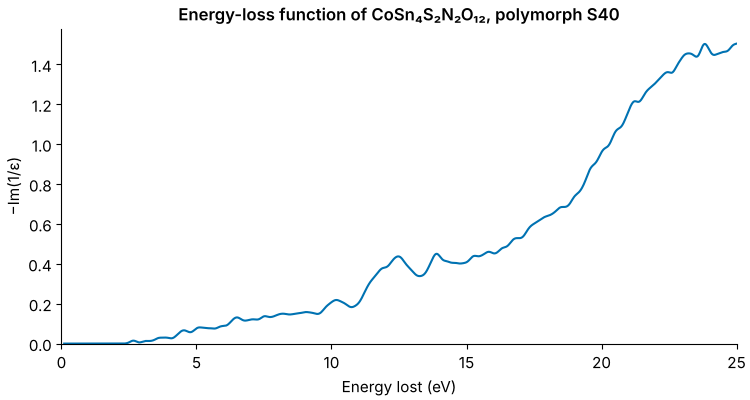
The loss function of the mean permittivity, as fast electrons would see it at small angles, moved up by 0.82 eV to HSE06's gap, smoothed by 0.1 eV.

A free-standing film of thickness d passes the share |(1 − r²) e^(iδ) / (1 − r² e^(2iδ))|² of the light, with r = (√ε − 1)/(√ε + 1) and δ = 2π √ε d/λ. The table gives it in %, for the mean permittivity.

| Wavelength (nm) | 50 nm | 200 nm | 1000 nm |
| --- | --- | --- | --- |
| 193 | 13.9 | 0.1 | 0.0 |
| 248 | 34.7 | 2.2 | 0.0 |
| 355 | 58.0 | 43.5 | 4.5 |
| 405 | 61.3 | 61.3 | 10.7 |
| 486 | 66.9 | 61.0 | 44.2 |
| 589 | 76.9 | 81.5 | 78.6 |
| 656 | 80.0 | 94.5 | 72.8 |
| 1064 | 90.7 | 78.0 | 73.4 |
| 1550 | 95.3 | 72.2 | 77.8 |
| 2500 | 98.1 | 80.7 | 72.8 |

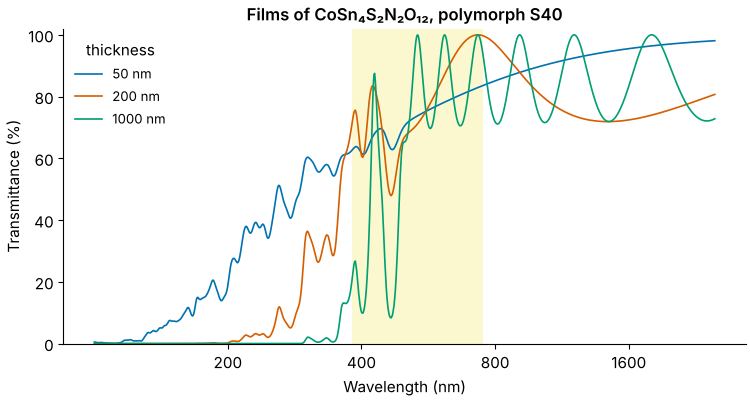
The transmittance of free-standing films of fine grains, with their interference fringes, moved up by 0.82 eV to HSE06's gap. Yellow marks the visible range.

#### Refractive index

Under the gap the principal indices are the roots of the tensor's eigenvalues, and the birefringence is the greatest less the least. The lattice's part, which lowers the index in the infrared, is left out.

| Wavelength (nm) | Least | Middle | Greatest | Mean | Birefringence |
| --- | --- | --- | --- | --- | --- |
| 589 | 1.823 | 1.843 | 1.892 | 1.853 | 0.069 |
| 656 | 1.810 | 1.827 | 1.881 | 1.839 | 0.071 |
| 1064 | 1.781 | 1.797 | 1.855 | 1.811 | 0.074 |
| 1550 | 1.773 | 1.789 | 1.848 | 1.803 | 0.075 |
| 2500 | 1.769 | 1.785 | 1.844 | 1.799 | 0.075 |
| 5000 | 1.767 | 1.783 | 1.842 | 1.797 | 0.075 |

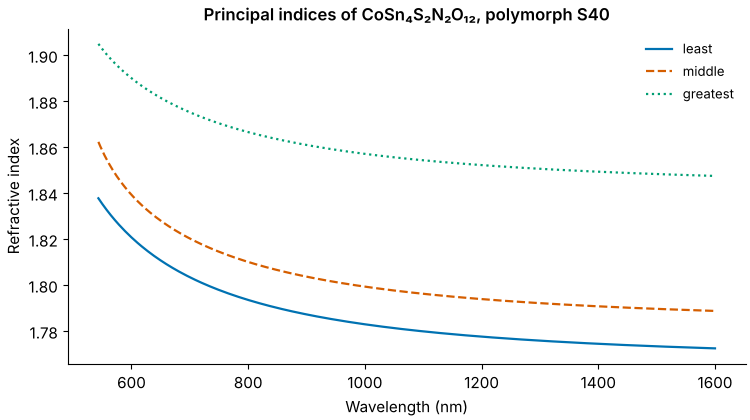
The three principal refractive indices where the crystal doesn't absorb by direct transitions, moved up by 0.82 eV to HSE06's gap. The lattice's part is left out.

Up to 1.79 eV the mean permittivity fits Sellmeier's form n² = 2.4807 + 0.7488 λ²/(λ² − 0.07296), with λ in µm, and misses by 7.1e-05 as a root mean square. From it come the group index, n − λ dn/dλ, and the dispersion of the group velocity, λ³/(2πc²) d²n/dλ². The lattice's part, which turns the dispersion negative in the infrared, is left out.

| Wavelength (nm) | Index | Group index | Dispersion (fs²/mm) |
| --- | --- | --- | --- |
| 1064 | 1.811 | 1.842 | 187 |
| 1550 | 1.804 | 1.817 | 115 |
| 2500 | 1.800 | 1.805 | 67 |

#### As a solar absorber

A film of thickness d with a mirror behind it absorbs the share 1 − exp(−2αd) of each energy in the standard spectrum AM1.5G (ASTM G173, 1000 W/m²), which gives its short-circuit current J. Its dark current is taken as the emission of a perfect absorber with its gap of 1.9505 eV, without spin–orbit coupling, at 300 K: J₀ = 2πq (kT)³ (x² + 2x + 2) exp(−x)/(h³c²) = 2.73e-27 mA/cm², with q the electron's charge and x the gap over kT. So a weak edge lowers the current, and isn't allowed to raise the open-circuit voltage, V = kT ln(J/J₀ + 1)/q. The efficiency is the greatest power on the diode's curve, J × V × the fill factor, over the sunlight's. All the sunlight above the gap would give 15.7 mA/cm² and 23.9%, which is Shockley and Queisser's limit. Defects, reflection and transport are left out.

| Thickness (nm) | J (mA/cm²) | Share of the light above the gap (%) | V (V) | Fill factor | Efficiency (%) |
| --- | --- | --- | --- | --- | --- |
| 50 | 0.79 | 5 | 1.575 | 0.917 | 1.1 |
| 100 | 1.43 | 9 | 1.590 | 0.918 | 2.1 |
| 200 | 2.40 | 15 | 1.604 | 0.918 | 3.5 |
| 500 | 3.96 | 25 | 1.617 | 0.919 | 5.9 |
| 1000 | 4.96 | 32 | 1.623 | 0.919 | 7.4 |
| 2000 | 5.65 | 36 | 1.626 | 0.919 | 8.4 |
| 5000 | 6.32 | 40 | 1.629 | 0.919 | 9.5 |

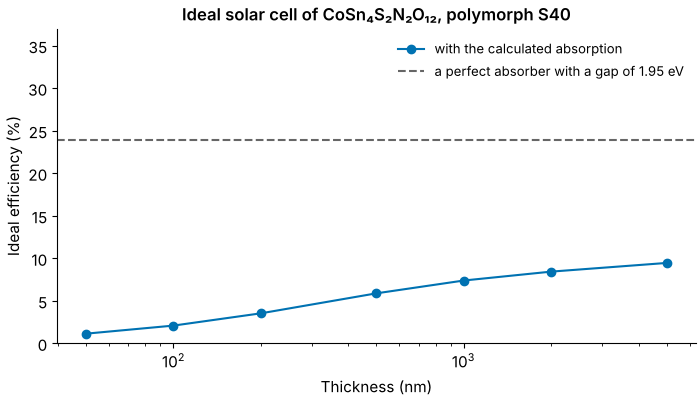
An ideal solar cell's efficiency against the film's thickness, with two passes of the light and a perfect absorber's dark current.

#### Error bars

Each value was found again from the coarser mesh's spectrum, and with the gap raised by its own error bar. Its error bar is the root of the sum of the two changes' squares. That covers the sampling of the Brillouin zone alone, and not along a₃, where both meshes have the same count. The last column has each value with r²SCAN+rVV10+U's own gap, and so shows how much it hangs on the functional. Neither covers excitons, local fields or the lattice's motion.

|  | Finer mesh | Coarser mesh | Gap raised by its error bar | ± | With no shift |
| --- | --- | --- | --- | --- | --- |
| Mean electronic permittivity after the shift | 3.229 | 3.227 | 3.227 | 0.004 | 3.462 |
| Least principal permittivity | 3.120 | 3.116 | 3.117 | 0.004 | 3.342 |
| Greatest principal permittivity | 3.392 | 3.390 | 3.389 | 0.003 | 3.632 |
| Mean index at 589 nm | 1.8528 | 1.8503 | 1.8515 | 0.0028 | – |
| Birefringence at 589 nm without local fields | 0.0689 | 0.0708 | 0.0689 | 0.0020 | – |
| Energy at which absorption first reaches 1 per µm (eV) | 2.570 | 2.712 | 2.581 | 0.143 | 1.777 |
| Absorption 0.5 eV above the least direct gap (1/µm) | 0.06 | 2.28 | 0.07 | 2.22 | 0.04 |
| Absorption 1 eV above the least direct gap (1/µm) | 1.81 | 1.60 | 1.81 | 0.21 | 1.35 |
| Ideal solar efficiency of a 500 nm film (%) | 5.88 | 4.50 | 5.81 | 1.38 | 10.38 |
| Ideal solar efficiency of a 2 µm film (%) | 8.44 | 6.20 | 8.34 | 2.24 | 15.19 |
| Solar limit of a perfect absorber with the same gap (%) | 23.90 | 23.90 | 23.64 | 0.26 | 33.45 |
| Reflectance at 589 nm (%) | 8.94 | 8.90 | 8.92 | 0.04 | 10.40 |

The error bar of HSE06's gaps is the 0.0118 eV between its two meshes, and covers the mesh alone.

#### Limits

The least gap is 0.43 eV under the least direct one, and absorption between the two, which needs a phonon, a turned spin or both, is left out.

HSE06's own direct gap is as low as 2.34 eV at its few points, so the single shift's 2.38 eV is too high.

The shift rests on HSE06. Another hybrid can give another gap, which the error bars don't cover.

Local fields differ between the axes, so they can change the birefringence by far more than its error bar here. A self-consistent response to a field includes them, and this spectrum doesn't.

Gaussians at a few k-points give the absorption just above the edge as separate bumps, and what they spill under the least direct gap is cut from ε₂ but kept in ε₁. So the onset and any thin film's efficiency are rough.

Transitions within an open shell (d–d or f–f), which are weak but can set a crystal's colour, aren't described by independent electrons. Nor are the multiplets and the pull of a hole left in such a shell, so an edge that starts on one is rough.



Further known sources of error: the limited number of empty bands.

## Carrier masses of CoSn4S2N2O12 (S40)

The bands are VASP's, in r²SCAN, with a Hubbard U where the polymorph has one.

The values are those of state S40, which stands for the polymorph.

### The bands

The cell, in Å, is the one relaxed in r²SCAN+rVV10, with 42 atoms. Tensors below are in its Cartesian frame, directions in square brackets are the nearest short multiples of its vectors, within 8°, and k-points are fractions of its reciprocal vectors.

```
    4.6868     0.0004    -0.0004
   -0.0025     6.4132    -0.0008
   -0.6222    -2.6730    20.2255
```

The density was found in r²SCAN+U without spin–orbit coupling, in VASP, with plane waves to 500 eV on a 6×4×2 mesh. rVV10, which serves the forces, is left out. U − J is 2.4 eV on Co d, as fixed by matching HSE06's moment in this compound. The moments were started opposed, as in the lowest of the calculated orders that fit this cell, though those were compared in another arrangement of the atoms, and the cell ended with 0.0 μB. That state is kept at every temperature.

VASP printed these iterations, with the energy, its change and the residuals:

```
       N       E                     dE             d eps       ncg     rms          rms(c)
DAV:   1     0.106826209823E+05    0.10683E+05   -0.63566E+04 37520   0.924E+03
DAV:   2     0.469499947278E+04   -0.59876E+04   -0.49491E+04 25272   0.221E+03
DAV:   3     0.124940954459E+04   -0.34456E+04   -0.32223E+04 32216   0.756E+02
DAV:   4    -0.393495784206E+02   -0.12888E+04   -0.11873E+04 45624   0.696E+02
DAV:   5    -0.456052449369E+03   -0.41670E+03   -0.37899E+03 45968   0.536E+02
DAV:   6    -0.604583255245E+03   -0.14853E+03   -0.13966E+03 46552   0.344E+02    0.747E+01
DAV:   7    -0.496188811636E+03    0.10839E+03   -0.35132E+02 46352   0.309E+02    0.495E+01
DAV:   8    -0.494266010939E+03    0.19228E+01   -0.81310E+01 46080   0.160E+02    0.392E+01
DAV:   9    -0.493331320195E+03    0.93469E+00   -0.62549E+01 46440   0.160E+02    0.189E+01
DAV:  10    -0.495127613741E+03   -0.17963E+01   -0.18107E+01 46272   0.502E+01    0.207E+01
DAV:  11    -0.495287390826E+03   -0.15978E+00   -0.14344E+00 46520   0.159E+01    0.254E+01
DAV:  12    -0.494718427931E+03    0.56896E+00   -0.34117E+00 43208   0.393E+01    0.762E+00
DAV:  13    -0.494757346829E+03   -0.38919E-01   -0.11840E+00 46568   0.980E+00    0.612E+00
DAV:  14    -0.494771105351E+03   -0.13759E-01   -0.89835E-02 46520   0.473E+00    0.518E+00
DAV:  15    -0.494771888571E+03   -0.78322E-03   -0.34188E-02 46136   0.417E+00    0.386E+00
DAV:  16    -0.494777377252E+03   -0.54887E-02   -0.39227E-02 45976   0.510E+00    0.206E+00
DAV:  17    -0.494778076068E+03   -0.69882E-03   -0.19310E-02 46560   0.298E+00    0.107E+00
DAV:  18    -0.494780353549E+03   -0.22775E-02   -0.80337E-03 41344   0.216E+00    0.368E-01
DAV:  19    -0.494781907554E+03   -0.15540E-02   -0.57351E-03 44664   0.157E+00    0.183E-01
DAV:  20    -0.494783092610E+03   -0.11851E-02   -0.20711E-03 32040   0.114E+00    0.206E-01
DAV:  21    -0.494784536368E+03   -0.14438E-02   -0.37858E-03 33832   0.141E+00    0.305E-01
DAV:  22    -0.494785535870E+03   -0.99950E-03   -0.30957E-03 35736   0.927E-01    0.381E-01
DAV:  23    -0.494786020397E+03   -0.48453E-03   -0.10544E-03 30464   0.695E-01    0.204E-01
DAV:  24    -0.494786351864E+03   -0.33147E-03   -0.81586E-04 26448   0.463E-01    0.903E-02
DAV:  25    -0.494786652248E+03   -0.30038E-03   -0.96132E-04 25824   0.378E-01    0.538E-02
DAV:  26    -0.494786834889E+03   -0.18264E-03   -0.26537E-04 19840   0.333E-01    0.101E-01
DAV:  27    -0.494786926426E+03   -0.91536E-04   -0.12606E-04 17552   0.244E-01    0.105E-01
DAV:  28    -0.494786960848E+03   -0.34422E-04   -0.17788E-04 18040   0.205E-01    0.955E-02
DAV:  29    -0.494786966359E+03   -0.55114E-05   -0.13928E-04 17608   0.198E-01    0.666E-02
DAV:  30    -0.494786987004E+03   -0.20645E-04   -0.16185E-04 18224   0.119E-01    0.524E-02
DAV:  31    -0.494786995881E+03   -0.88773E-05   -0.11430E-04 16680   0.125E-01    0.444E-02
DAV:  32    -0.494786991527E+03    0.43545E-05   -0.33767E-05 15648   0.126E-01
   1 F= -.49478699E+03 E0= -.49478699E+03  d E =-.921702E-61  mag=    -0.0000
```

Transport needs the bands' slopes within a few kT of each edge, which a uniform mesh smooths over where a valley is narrow. So the levels were found on a 10×6×2 mesh, and its spacing was then halved, up to three times, wherever a band bends sharply near an edge. That gave 125 distinct k-points, 64 of them on the uniform mesh. 8 valence and 4 conduction levels come within 1.2 eV of the edges, and BoltzTraP2 fitted each by a Fourier series that reaches 173 Å in real space. The density, the levels and the fit took 19502 s on 16 CPUs (AMD EPYC).

These are the levels in eV that VASP returned at those k-points, beginning with the nearest to either edge. V1 is the highest valence level and C1 the lowest conduction level.

| k | V3 | V2 | V1 | C1 | C2 | C3 |
| --- | --- | --- | --- | --- | --- | --- |
| (0.5, 0.5, 0) | 2.2899 | 2.8455 | 2.8505 | 5.7099 | 5.7147 | 6.0041 |
| (0.5, 0.5, 0.5) | 2.2899 | 2.8454 | 2.8505 | 5.7098 | 5.7147 | 6.0040 |
| (0, 0, 0) | 1.9823 | 2.3977 | 2.3994 | 3.9787 | 3.9797 | 5.1466 |
| (0, 0, 0.125) | 1.9824 | 2.3977 | 2.3994 | 3.9788 | 3.9797 | 5.1464 |
| (0, 0, 0.25) | 1.9825 | 2.3977 | 2.3995 | 3.9789 | 3.9799 | 5.1459 |
| (0, 0, 0.375) | 1.9826 | 2.3978 | 2.3995 | 3.9790 | 3.9801 | 5.1454 |
| (0, 0, 0.5) | 1.9827 | 2.3978 | 2.3995 | 3.9791 | 3.9802 | 5.1452 |
| (0.025, 0, 0) | 1.9846 | 2.3984 | 2.4001 | 3.9886 | 3.9895 | 5.1507 |
| (0.025, 0, 0.125) | 1.9846 | 2.3984 | 2.4001 | 3.9886 | 3.9896 | 5.1504 |
| (0.025, 0, −0.125) | 1.9846 | 2.3984 | 2.4001 | 3.9886 | 3.9896 | 5.1505 |
| (0.025, 0, 0.25) | 1.9848 | 2.3984 | 2.4002 | 3.9887 | 3.9898 | 5.1500 |
| (0.025, 0, −0.25) | 1.9847 | 2.3984 | 2.4002 | 3.9888 | 3.9898 | 5.1500 |
| (0.025, 0, 0.375) | 1.9849 | 2.3985 | 2.4002 | 3.9889 | 3.9899 | 5.1495 |
| (0.025, 0, 0.5) | 1.9849 | 2.3985 | 2.4002 | 3.9889 | 3.9900 | 5.1492 |
| (0.025, 0, −0.375) | 1.9849 | 2.3985 | 2.4002 | 3.9889 | 3.9900 | 5.1495 |
| (0, 0.042, 0) | 1.9841 | 2.4003 | 2.4021 | 3.9987 | 3.9997 | 5.1582 |
| (0, 0.042, 0.125) | 1.9841 | 2.4003 | 2.4021 | 3.9988 | 3.9998 | 5.1579 |
| (0, 0.042, −0.125) | 1.9841 | 2.4003 | 2.4021 | 3.9988 | 3.9997 | 5.1580 |
| (0, 0.042, 0.25) | 1.9843 | 2.4004 | 2.4022 | 3.9989 | 4.0000 | 5.1574 |
| (0, 0.042, −0.25) | 1.9842 | 2.4004 | 2.4022 | 3.9989 | 3.9999 | 5.1576 |
| (0, 0.042, −0.375) | 1.9844 | 2.4004 | 2.4022 | 3.9990 | 4.0001 | 5.1571 |
| (0, 0.042, 0.375) | 1.9844 | 2.4004 | 2.4022 | 3.9991 | 4.0001 | 5.1569 |
| (0, 0.042, 0.5) | 1.9844 | 2.4004 | 2.4022 | 3.9991 | 4.0002 | 5.1568 |
| (0.4, 0.5, 0) | 2.2503 | 2.8218 | 2.8268 | 5.7087 | 5.7138 | 5.9732 |
| (0.4, 0.5, 0.5) | 2.2502 | 2.8218 | 2.8268 | 5.7086 | 5.7138 | 5.9733 |
| (0.025, 0.042, 0.125) | 1.9864 | 2.4015 | 2.4026 | 4.0083 | 4.0097 | 5.1617 |
| (0.025, 0.042, −0.125) | 1.9864 | 2.4015 | 2.4025 | 4.0083 | 4.0097 | 5.1618 |
| (0.025, 0.042, 0.375) | 1.9867 | 2.4016 | 2.4027 | 4.0086 | 4.0101 | 5.1607 |
| (0.025, 0.042, −0.375) | 1.9866 | 2.4016 | 2.4026 | 4.0086 | 4.0101 | 5.1609 |
| (0.025, −0.042, 0) | 1.9863 | 2.4006 | 2.4032 | 4.0087 | 4.0092 | 5.1624 |
| (0.025, −0.042, 0.25) | 1.9865 | 2.4007 | 2.4032 | 4.0088 | 4.0094 | 5.1618 |
| (0.025, −0.042, −0.25) | 1.9865 | 2.4007 | 2.4033 | 4.0089 | 4.0096 | 5.1616 |
| (0.025, −0.042, 0.5) | 1.9867 | 2.4008 | 2.4033 | 4.0091 | 4.0097 | 5.1610 |
| (0.05, 0, 0) | 1.9913 | 2.4005 | 2.4023 | 4.0178 | 4.0187 | 5.1627 |
| (0.05, 0, 0.25) | 1.9915 | 2.4006 | 2.4023 | 4.0179 | 4.0189 | 5.1620 |
| (0.05, 0, −0.25) | 1.9914 | 2.4005 | 2.4023 | 4.0181 | 4.0191 | 5.1620 |
| (0.05, 0, 0.5) | 1.9916 | 2.4006 | 2.4024 | 4.0182 | 4.0193 | 5.1612 |
| (0.5, 0.333, 0) | 2.2599 | 2.7787 | 2.7830 | 5.6826 | 5.6877 | 5.9678 |
| (0.5, 0.333, 0.5) | 2.2599 | 2.7787 | 2.7830 | 5.6826 | 5.6877 | 5.9677 |
| (0, 0.083, 0) | 1.9892 | 2.4080 | 2.4100 | 4.0579 | 4.0588 | 5.1924 |
| (0, 0.083, 0.25) | 1.9893 | 2.4081 | 2.4101 | 4.0581 | 4.0591 | 5.1915 |
| (0, 0.083, −0.25) | 1.9893 | 2.4081 | 2.4100 | 4.0581 | 4.0591 | 5.1919 |
| (0, 0.083, 0.5) | 1.9895 | 2.4081 | 2.4101 | 4.0583 | 4.0593 | 5.1910 |
| (0.4, −0.333, 0) | 2.2243 | 2.7505 | 2.7683 | 5.6631 | 5.6858 | 5.8929 |
| (0.4, −0.333, 0.5) | 2.2245 | 2.7505 | 2.7683 | 5.6632 | 5.6858 | 5.8926 |
| (0.4, 0.333, 0) | 2.2231 | 2.7551 | 2.7645 | 5.6693 | 5.6801 | 5.8966 |
| (0.4, 0.333, 0.5) | 2.2230 | 2.7551 | 2.7644 | 5.6693 | 5.6801 | 5.8977 |
| (0.3, 0.5, 0) | 2.1627 | 2.7554 | 2.7601 | 5.7000 | 5.7056 | 5.9093 |
| (0.3, 0.5, 0.5) | 2.1625 | 2.7554 | 2.7601 | 5.7000 | 5.7055 | 5.9091 |
| (0.05, 0.083, 0) | 1.9978 | 2.4124 | 2.4130 | 4.0949 | 4.0971 | 5.2069 |
| (0.05, 0.083, 0.25) | 1.9980 | 2.4125 | 2.4131 | 4.0950 | 4.0974 | 5.2060 |
| (0.05, 0.083, −0.25) | 1.9979 | 2.4125 | 2.4131 | 4.0951 | 4.0973 | 5.2064 |
| (0.05, 0.083, 0.5) | 1.9981 | 2.4125 | 2.4132 | 4.0953 | 4.0976 | 5.2056 |
| (0.05, −0.083, 0) | 1.9976 | 2.4101 | 2.4147 | 4.0958 | 4.0961 | 5.2084 |
| (0.05, −0.083, 0.25) | 1.9978 | 2.4102 | 2.4148 | 4.0960 | 4.0962 | 5.2079 |
| (0.05, −0.083, −0.25) | 1.9978 | 2.4101 | 2.4148 | 4.0961 | 4.0964 | 5.2075 |
| (0.05, −0.083, 0.5) | 1.9979 | 2.4102 | 2.4149 | 4.0963 | 4.0965 | 5.2070 |
| (0.3, −0.333, 0) | 2.1681 | 2.6886 | 2.7109 | 5.5857 | 5.6078 | 5.7308 |
| (0.3, −0.333, 0.5) | 2.1681 | 2.6886 | 2.7109 | 5.5860 | 5.6078 | 5.7302 |
| (0.3, 0.333, 0) | 2.1689 | 2.6934 | 2.7075 | 5.5919 | 5.6013 | 5.7323 |
| (0.3, 0.333, 0.5) | 2.1688 | 2.6934 | 2.7075 | 5.5921 | 5.6014 | 5.7335 |
| (0.1, 0, 0) | 2.0164 | 2.4089 | 2.4108 | 4.1298 | 4.1308 | 5.2091 |
| (0.1, 0, 0.25) | 2.0165 | 2.4090 | 2.4109 | 4.1300 | 4.1310 | 5.2084 |
| (0.1, 0, −0.25) | 2.0164 | 2.4089 | 2.4108 | 4.1301 | 4.1312 | 5.2084 |
| (0.1, 0, 0.5) | 2.0166 | 2.4090 | 2.4109 | 4.1303 | 4.1314 | 5.2077 |
| (0.2, 0.5, 0) | 2.1122 | 2.6630 | 2.6675 | 5.6786 | 5.6840 | 5.8433 |
| (0.2, 0.5, 0.5) | 2.1122 | 2.6630 | 2.6675 | 5.6786 | 5.6839 | 5.8432 |
| (0.1, 0.083, 0) | 2.0219 | 2.4219 | 2.4248 | 4.2029 | 4.2053 | 5.2510 |
| (0.1, 0.083, 0.25) | 2.0219 | 2.4219 | 2.4249 | 4.2031 | 4.2056 | 5.2500 |
| (0.1, 0.083, −0.25) | 2.0218 | 2.4218 | 2.4248 | 4.2031 | 4.2055 | 5.2504 |
| (0.1, 0.083, 0.5) | 2.0219 | 2.4219 | 2.4249 | 4.2033 | 4.2058 | 5.2496 |
| (0.2, −0.333, 0) | 2.1101 | 2.6090 | 2.6254 | 5.3334 | 5.3487 | 5.6726 |
| (0.2, −0.333, 0.5) | 2.1102 | 2.6090 | 2.6254 | 5.3340 | 5.3492 | 5.6721 |
| (0.1, −0.083, 0) | 2.0215 | 2.4192 | 2.4264 | 4.2038 | 4.2042 | 5.2529 |
| (0.1, −0.083, 0.25) | 2.0216 | 2.4192 | 2.4265 | 4.2040 | 4.2044 | 5.2524 |
| (0.1, −0.083, −0.25) | 2.0215 | 2.4192 | 2.4264 | 4.2042 | 4.2045 | 5.2520 |
| (0.1, −0.083, 0.5) | 2.0216 | 2.4192 | 2.4265 | 4.2043 | 4.2046 | 5.2514 |
| (0.5, 0.167, 0.5) | 2.2456 | 2.6208 | 2.6237 | 5.6200 | 5.6271 | 5.8227 |
| (0.5, 0.167, 0) | 2.2457 | 2.6208 | 2.6236 | 5.6199 | 5.6271 | 5.8225 |
| (0.2, 0.333, 0.5) | 2.1112 | 2.6139 | 2.6224 | 5.3363 | 5.3464 | 5.6782 |
| (0.2, 0.333, 0) | 2.1113 | 2.6139 | 2.6223 | 5.3358 | 5.3461 | 5.6776 |
| (0.4, −0.167, 0) | 2.2268 | 2.5968 | 2.6173 | 5.5175 | 5.5669 | 5.7492 |
| (0.4, −0.167, 0.5) | 2.2268 | 2.5968 | 2.6173 | 5.5177 | 5.5670 | 5.7494 |
| (0.4, 0.167, 0) | 2.2270 | 2.6000 | 2.6148 | 5.5243 | 5.5589 | 5.7485 |
| (0.4, 0.167, 0.5) | 2.2270 | 2.6000 | 2.6148 | 5.5245 | 5.5591 | 5.7497 |
| (0.1, 0.5, 0) | 2.0729 | 2.5779 | 2.5821 | 5.6519 | 5.6566 | 5.7992 |
| (0.1, 0.5, 0.5) | 2.0728 | 2.5779 | 2.5821 | 5.6519 | 5.6565 | 5.7996 |
| (0.3, −0.167, 0) | 2.1740 | 2.5517 | 2.5779 | 5.1809 | 5.2083 | 5.6348 |
| (0.3, −0.167, 0.5) | 2.1740 | 2.5516 | 2.5779 | 5.1814 | 5.2088 | 5.6345 |
| (0.3, 0.167, 0) | 2.1748 | 2.5553 | 2.5758 | 5.1837 | 5.2054 | 5.6375 |
| (0.3, 0.167, 0.5) | 2.1747 | 2.5553 | 2.5758 | 5.1843 | 5.2059 | 5.6383 |
| (0, 0.167, 0) | 2.0065 | 2.4359 | 2.4385 | 4.2825 | 4.2834 | 5.3219 |
| (0, 0.5, 0) | 2.0582 | 2.5423 | 2.5465 | 5.6393 | 5.6436 | 5.7868 |
| (0, 0.5, 0.5) | 2.0581 | 2.5423 | 2.5465 | 5.6392 | 5.6435 | 5.7878 |
| (0, 0.167, 0.5) | 2.0066 | 2.4360 | 2.4386 | 4.2828 | 4.2839 | 5.3207 |
| (0.1, −0.333, 0) | 2.0625 | 2.5375 | 2.5455 | 5.1074 | 5.1112 | 5.6608 |
| (0.1, −0.333, 0.5) | 2.0626 | 2.5375 | 2.5455 | 5.1080 | 5.1117 | 5.6610 |
| (0.1, 0.333, 0) | 2.0633 | 2.5420 | 2.5424 | 5.1089 | 5.1099 | 5.6578 |
| (0.1, 0.333, 0.5) | 2.0632 | 2.5420 | 2.5424 | 5.1093 | 5.1103 | 5.6581 |
| (0.15, 0, 0) | 2.0526 | 2.4228 | 2.4248 | 4.3016 | 4.3027 | 5.2811 |
| (0.15, 0, 0.25) | 2.0528 | 2.4228 | 2.4249 | 4.3018 | 4.3029 | 5.2804 |
| (0.15, 0, −0.25) | 2.0526 | 2.4228 | 2.4248 | 4.3019 | 4.3030 | 5.2804 |
| (0.15, 0, 0.5) | 2.0528 | 2.4228 | 2.4249 | 4.3021 | 4.3033 | 5.2796 |
| (0.5, 0, 0) | 2.2504 | 2.5236 | 2.5258 | 5.5706 | 5.5799 | 5.7352 |
| (0.5, 0, 0.5) | 2.2503 | 2.5236 | 2.5258 | 5.5707 | 5.5799 | 5.7355 |
| (0.2, −0.167, 0.5) | 2.1013 | 2.4976 | 2.5171 | 4.7524 | 4.7603 | 5.4996 |
| (0.2, −0.167, 0) | 2.1013 | 2.4976 | 2.5170 | 4.7519 | 4.7599 | 5.5009 |
| (0.2, 0.167, 0.5) | 2.1023 | 2.5015 | 2.5154 | 4.7540 | 4.7590 | 5.5010 |
| (0.2, 0.167, 0) | 2.1024 | 2.5015 | 2.5153 | 4.7534 | 4.7585 | 5.5020 |
| (0.4, 0, 0) | 2.2307 | 2.5126 | 2.5148 | 5.4218 | 5.4279 | 5.7057 |
| (0.4, 0, 0.5) | 2.2307 | 2.5126 | 2.5148 | 5.4221 | 5.4283 | 5.7063 |
| (0, 0.333, 0) | 2.0444 | 2.5083 | 2.5121 | 5.0222 | 5.0233 | 5.6516 |
| (0, 0.333, 0.5) | 2.0444 | 2.5084 | 2.5121 | 5.0227 | 5.0239 | 5.6523 |
| (0.3, 0, 0.5) | 2.1746 | 2.4817 | 2.4840 | 5.0037 | 5.0060 | 5.5740 |
| (0.3, 0, 0) | 2.1747 | 2.4816 | 2.4839 | 5.0031 | 5.0054 | 5.5745 |
| (0.1, −0.167, 0.5) | 2.0345 | 2.4520 | 2.4621 | 4.4140 | 4.4143 | 5.3712 |
| (0.1, −0.167, 0) | 2.0344 | 2.4520 | 2.4620 | 4.4136 | 4.4139 | 5.3729 |
| (0.1, 0.167, 0) | 2.0353 | 2.4555 | 2.4603 | 4.4126 | 4.4150 | 5.3698 |
| (0.1, 0.167, 0.5) | 2.0351 | 2.4555 | 2.4603 | 4.4130 | 4.4155 | 5.3686 |
| (0.15, −0.083, 0) | 2.0561 | 2.4343 | 2.4443 | 4.3697 | 4.3708 | 5.3209 |
| (0.15, 0.083, 0.25) | 2.0568 | 2.4372 | 2.4428 | 4.3700 | 4.3712 | 5.3192 |
| (0.15, 0.083, −0.25) | 2.0566 | 2.4372 | 2.4427 | 4.3700 | 4.3711 | 5.3195 |
| (0.15, −0.083, 0.5) | 2.0562 | 2.4343 | 2.4444 | 4.3702 | 4.3714 | 5.3194 |
| (0.2, 0, 0.5) | 2.0944 | 2.4410 | 2.4432 | 4.5168 | 4.5181 | 5.3703 |
| (0.2, 0, 0) | 2.0943 | 2.4410 | 2.4431 | 4.5162 | 4.5175 | 5.3718 |

BoltzTraP2 returned 2.8504 eV for the valence band's top and 3.9787 eV for the conduction band's bottom. Their difference is a gap of 1.128 eV, against 0.646 eV in the run that relaxed the cell, which had rVV10 and other settings, and no Hubbard term. The gap is left as it is, with no hybrid's correction.

A series can swing between its points, so 40 further k-points beside the edges were calculated and kept out of the fit:

| k | V1 calculated | V1 fitted | C1 calculated | C1 fitted |
| --- | --- | --- | --- | --- |
| (−0.004, 0.005, −0.035) | 2.3994 | 2.3995 | 3.9793 | 3.9793 |
| (0.011, −0.026, −0.026) | 2.4007 | 2.4007 | 3.9887 | 3.9887 |
| (−0.028, −0.016, 0.096) | 2.4006 | 2.4006 | 3.9943 | 3.9943 |
| (0.023, −0.068, 0.176) | 2.4077 | 2.4077 | 4.0402 | 4.0402 |
| (−0.004, 0.005, 0.465) | 2.3996 | 2.3996 | 3.9796 | 3.9797 |
| (0.011, −0.026, 0.474) | 2.4009 | 2.4008 | 3.9891 | 3.9891 |
| (−0.028, −0.016, −0.404) | 2.4007 | 2.4007 | 3.9946 | 3.9946 |
| (0.023, −0.068, −0.323) | 2.4078 | 2.4078 | 4.0405 | 4.0404 |
| (−0.004, 0.171, −0.035) | 2.4407 | 2.4407 | 4.2996 | 4.2991 |
| (0.011, 0.14, −0.026) | 2.4280 | 2.4280 | 4.1996 | 4.2007 |
| (−0.028, 0.15, 0.096) | 2.4344 | 2.4344 | 4.2406 | 4.2407 |
| (0.023, 0.099, 0.176) | 2.4143 | 2.4143 | 4.0962 | 4.0964 |
| (0.096, 0.005, −0.035) | 2.4098 | 2.4097 | 4.1178 | 4.1178 |
| (0.111, −0.026, −0.026) | 2.4158 | 2.4158 | 4.1715 | 4.1714 |
| (0.072, −0.016, 0.096) | 2.4061 | 2.4061 | 4.0611 | 4.0611 |
| (0.123, −0.068, 0.176) | 2.4288 | 2.4288 | 4.2498 | 4.2498 |
| (0.096, 0.005, 0.465) | 2.4099 | 2.4099 | 4.1182 | 4.1183 |
| (0.111, −0.026, 0.474) | 2.4159 | 2.4159 | 4.1719 | 4.1719 |
| (0.072, −0.016, −0.404) | 2.4062 | 2.4062 | 4.0616 | 4.0616 |
| (0.123, −0.068, −0.323) | 2.4288 | 2.4288 | 4.2501 | 4.2501 |
| (0.396, −0.495, −0.035) | 2.8249 | 2.8249 | 5.7083 | 5.7085 |
| (0.411, 0.474, −0.026) | 2.8290 | 2.8291 | 5.7091 | 5.7087 |
| (0.372, 0.484, 0.096) | 2.8104 | 2.8104 | 5.7074 | 5.7087 |
| (0.423, 0.432, 0.176) | 2.8224 | 2.8225 | 5.7060 | 5.7054 |
| (0.396, −0.495, 0.465) | 2.8249 | 2.8249 | 5.7083 | 5.7084 |
| (0.411, 0.474, 0.474) | 2.8290 | 2.8291 | 5.7090 | 5.7086 |
| (0.372, 0.484, −0.404) | 2.8103 | 2.8104 | 5.7074 | 5.7087 |
| (0.423, 0.432, −0.323) | 2.8224 | 2.8225 | 5.7060 | 5.7053 |
| (0.496, 0.338, −0.035) | 2.7864 | 2.7863 | 5.6844 | 5.6843 |
| (−0.489, 0.307, −0.026) | 2.7623 | 2.7622 | 5.6726 | 5.6737 |
| (0.472, 0.317, 0.096) | 2.7666 | 2.7666 | 5.6786 | 5.6789 |
| (−0.477, 0.265, 0.176) | 2.7242 | 2.7241 | 5.6545 | 5.6568 |
| (0.496, −0.495, −0.035) | 2.8504 | 2.8504 | 5.7098 | 5.7098 |
| (−0.489, 0.474, −0.026) | 2.8486 | 2.8486 | 5.7090 | 5.7086 |
| (0.472, 0.484, 0.096) | 2.8477 | 2.8477 | 5.7098 | 5.7091 |
| (−0.477, 0.432, 0.176) | 2.8383 | 2.8383 | 5.7039 | 5.7027 |
| (0.496, −0.495, 0.465) | 2.8504 | 2.8504 | 5.7098 | 5.7097 |
| (−0.489, 0.474, 0.474) | 2.8486 | 2.8486 | 5.7089 | 5.7086 |
| (0.472, 0.484, −0.404) | 2.8477 | 2.8477 | 5.7097 | 5.7091 |
| (−0.477, 0.432, −0.323) | 2.8383 | 2.8383 | 5.7040 | 5.7027 |

Over all the bands, weighted by how near each level is to its edge, the root mean square miss is 0.2 meV. The series doesn't overshoot the calculated edges.

### Valleys and band edges

A valley is a minimum of a band's distance from the gap. Minima with a barrier of under 15 meV between them count as one valley, which is placed at a point of symmetry if it holds one, and its depth is that of its lowest point. These lie within 0.3 eV of their edge. Copies are those that symmetry makes, less any that are joined in that way, and more copies or bands hold more carriers at the same energy. Each band here holds one electron to a cell, since the two spins are counted apart.

| Carriers | k | Depth (eV) | Copies | Bands |
| --- | --- | --- | --- | --- |
| holes | (0.5, 0.5, 0) | 0.000 | 1 | 2 |
| electrons | (0, 0, 0) | 0.000 | 1 | 2 |

The highest valence band is 0.45 eV wide among the calculated points, and the lowest conduction band 1.73 eV.

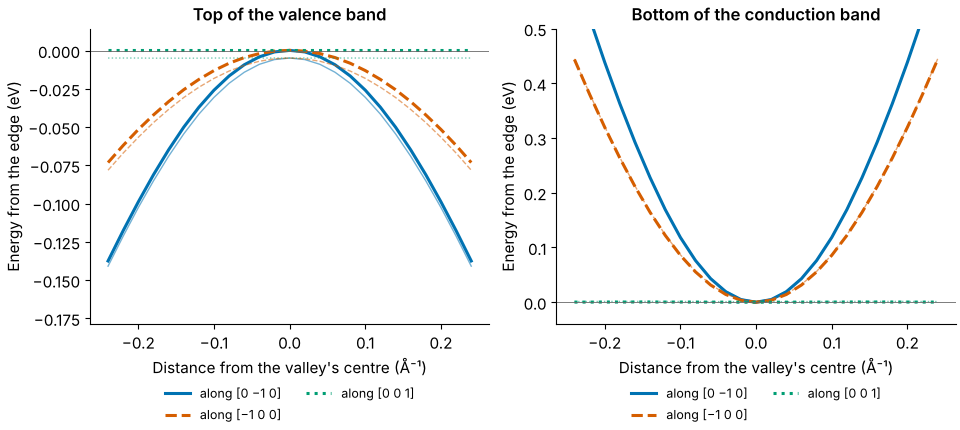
The interpolated bands of CoSn4S2N2O12 (S40) near each edge, in r²SCAN+U, along the three principal axes of that side's conductivity. Thick lines are the band at the edge, and thin ones any of the next three that come into view. The two panels have their own scales.

The band at the holes' edge, in eV from that edge, through k = (0.5, 0.5, 0):

| Distance (Å⁻¹) | Along [0 −1 0] | Along [−1 0 0] | Along [0 0 1] |
| --- | --- | --- | --- |
| −0.24 | −0.1375 | −0.0732 | 0.0001 |
| −0.22 | −0.1177 | −0.0620 | 0.0001 |
| −0.20 | −0.0989 | −0.0516 | 0.0001 |
| −0.18 | −0.0812 | −0.0421 | 0.0001 |
| −0.16 | −0.0649 | −0.0334 | 0.0001 |
| −0.14 | −0.0501 | −0.0256 | 0.0001 |
| −0.12 | −0.0371 | −0.0189 | 0.0001 |
| −0.10 | −0.0259 | −0.0131 | 0.0001 |
| −0.08 | −0.0166 | −0.0083 | 0.0001 |
| −0.06 | −0.0093 | −0.0046 | 0.0001 |
| −0.04 | −0.0041 | −0.0020 | 0.0001 |
| −0.02 | −0.0009 | −0.0004 | 0.0001 |
| 0.00 | 0.0001 | 0.0001 | 0.0001 |
| 0.02 | −0.0009 | −0.0004 | 0.0001 |
| 0.04 | −0.0041 | −0.0020 | 0.0001 |
| 0.06 | −0.0093 | −0.0046 | 0.0001 |
| 0.08 | −0.0166 | −0.0083 | 0.0001 |
| 0.10 | −0.0259 | −0.0131 | 0.0001 |
| 0.12 | −0.0371 | −0.0189 | 0.0001 |
| 0.14 | −0.0501 | −0.0256 | 0.0001 |
| 0.16 | −0.0649 | −0.0334 | 0.0001 |
| 0.18 | −0.0812 | −0.0421 | 0.0001 |
| 0.20 | −0.0989 | −0.0516 | 0.0001 |
| 0.22 | −0.1177 | −0.0620 | 0.0001 |
| 0.24 | −0.1375 | −0.0732 | 0.0001 |

Its rise is its mean move away from the gap at ±0.04 Å⁻¹, and a parabola has m/mₑ = 3.81 eV Å² × k² over that rise. These masses are the fitted series' at this one point, and the next section's average over all the warm carriers.

| Along | Rise (meV) | Mass (mₑ) |
| --- | --- | --- |
| [0 −1 0] | 4.20 | 1.5 |
| [−1 0 0] | 2.10 | 2.9 |
| [0 0 1] | 0.00 | flat |

The band at the electrons' edge, in eV from that edge, through k = (0, 0, 0):

| Distance (Å⁻¹) | Along [0 −1 0] | Along [−1 0 0] | Along [0 0 1] |
| --- | --- | --- | --- |
| −0.24 | 0.6065 | 0.4436 | 0.0002 |
| −0.22 | 0.5196 | 0.3800 | 0.0002 |
| −0.20 | 0.4385 | 0.3197 | 0.0003 |
| −0.18 | 0.3627 | 0.2634 | 0.0003 |
| −0.16 | 0.2923 | 0.2114 | 0.0004 |
| −0.14 | 0.2276 | 0.1641 | 0.0004 |
| −0.12 | 0.1692 | 0.1221 | 0.0003 |
| −0.10 | 0.1184 | 0.0857 | 0.0003 |
| −0.08 | 0.0761 | 0.0554 | 0.0002 |
| −0.06 | 0.0430 | 0.0314 | 0.0002 |
| −0.04 | 0.0192 | 0.0141 | 0.0001 |
| −0.02 | 0.0048 | 0.0035 | 0.0000 |
| 0.00 | 0.0000 | 0.0000 | 0.0000 |
| 0.02 | 0.0048 | 0.0035 | 0.0000 |
| 0.04 | 0.0192 | 0.0141 | 0.0001 |
| 0.06 | 0.0430 | 0.0314 | 0.0002 |
| 0.08 | 0.0761 | 0.0554 | 0.0002 |
| 0.10 | 0.1184 | 0.0857 | 0.0003 |
| 0.12 | 0.1692 | 0.1221 | 0.0003 |
| 0.14 | 0.2276 | 0.1641 | 0.0004 |
| 0.16 | 0.2923 | 0.2114 | 0.0004 |
| 0.18 | 0.3627 | 0.2634 | 0.0003 |
| 0.20 | 0.4385 | 0.3197 | 0.0003 |
| 0.22 | 0.5196 | 0.3800 | 0.0002 |
| 0.24 | 0.6065 | 0.4436 | 0.0002 |

Its rises and masses are found in the same way.

| Along | Rise (meV) | Mass (mₑ) |
| --- | --- | --- |
| [0 −1 0] | 19.20 | 0.32 |
| [−1 0 0] | 14.10 | 0.43 |
| [0 0 1] | 0.10 | flat |

### Effective masses

The mass that counts for conduction averages over every valley and band that the carriers occupy. With one time τ between collisions, σ = ne²τ/m, so the calculated σ/τ and n give the tensor 1/m without any knowledge of τ.

For holes at 300 K, BoltzTraP2 returned these densities and conductivities, with σ/τ in 10¹⁶ S/(m s):

| Fermi level into the band (eV) | Holes per cm³ | xx | xy | xz | yy | yz | zz |
| --- | --- | --- | --- | --- | --- | --- | --- |
| −0.230 | 1.42×10¹⁶ | 0.0130 | 0.0001 | 0.0000 | 0.0256 | 0.0000 | 0.0000 |
| −0.210 | 3.07×10¹⁶ | 0.0282 | 0.0002 | 0.0000 | 0.0554 | 0.0000 | 0.0000 |
| −0.190 | 6.66×10¹⁶ | 0.0611 | 0.0004 | 0.0000 | 0.1201 | 0.0000 | 0.0000 |
| −0.170 | 1.44×10¹⁷ | 0.1324 | 0.0009 | 0.0000 | 0.2603 | 0.0000 | 0.0000 |
| −0.150 | 3.12×10¹⁷ | 0.2867 | 0.0019 | 0.0000 | 0.5638 | −0.0001 | 0.0000 |
| −0.130 | 6.76×10¹⁷ | 0.6204 | 0.0042 | −0.0001 | 1.2201 | −0.0002 | 0.0000 |
| −0.110 | 1.46×10¹⁸ | 1.3401 | 0.0089 | −0.0001 | 2.6353 | −0.0003 | 0.0000 |
| −0.090 | 3.14×10¹⁸ | 2.8825 | 0.0189 | −0.0003 | 5.6685 | −0.0007 | 0.0000 |
| −0.070 | 6.70×10¹⁸ | 6.1466 | 0.0391 | −0.0005 | 12.0877 | −0.0016 | 0.0000 |
| −0.050 | 1.41×10¹⁹ | 12.8770 | 0.0766 | −0.0011 | 25.3249 | −0.0033 | 0.0000 |
| −0.030 | 2.86×10¹⁹ | 26.0771 | 0.1353 | −0.0023 | 51.2903 | −0.0066 | 0.0000 |
| −0.010 | 5.49×10¹⁹ | 49.8168 | 0.1976 | −0.0044 | 98.0035 | −0.0126 | 0.0000 |
| +0.010 | 9.72×10¹⁹ | 87.4330 | 0.2070 | −0.0077 | 172.0760 | −0.0221 | 0.0001 |

Between those rows, the 1.0×10¹⁷ holes per cm³ of a net doping of 10¹⁷ have this σ/τ, in the same unit:

```
    0.091790     0.000620    -0.000008
    0.000620     0.180505    -0.000023
   -0.000008    -0.000023     0.000000
```

Dividing by ne²/mₑ = 0.2818, also in that unit, gives 1/m in 1/mₑ:

```
    0.32574     0.00220    -0.00003
    0.00220     0.64056    -0.00008
   -0.00003    -0.00008     0.00000
```

Its principal masses are 1.6 along [0 1 0], 3.1 along [1 0 0] and over 30 along [0 0 1]. The conductivity mass of grains side by side is their harmonic mean, 3.10 mₑ. The Fermi level lies 0.179 eV from the edge, inside the gap, where one parabolic band of free electrons would hold 2.42×10¹⁶ per cm³. The density-of-states mass is therefore (1.00×10¹⁷/2.42×10¹⁶)^(2/3) = 2.57 mₑ.

With four different tenths of the k-points left out of the fit, though never the two at the edges, the conductivity mass is 3.103, 3.101, 3.105 and 3.105. Its largest change, 0.0041 mₑ, is taken as the error from the sampling.

For electrons at 300 K, BoltzTraP2 returned these densities and conductivities, with σ/τ in 10¹⁶ S/(m s):

| Fermi level into the band (eV) | Electrons per cm³ | xx | xy | xz | yy | yz | zz |
| --- | --- | --- | --- | --- | --- | --- | --- |
| −0.188 | 1.34×10¹⁶ | 0.0844 | 0.0000 | 0.0000 | 0.1167 | 0.0000 | 0.0000 |
| −0.168 | 2.89×10¹⁶ | 0.1828 | −0.0001 | 0.0000 | 0.2529 | 0.0000 | 0.0000 |
| −0.148 | 6.27×10¹⁶ | 0.3959 | −0.0002 | 0.0000 | 0.5476 | −0.0001 | 0.0000 |
| −0.128 | 1.36×10¹⁷ | 0.8565 | −0.0003 | −0.0001 | 1.1849 | −0.0002 | 0.0000 |
| −0.108 | 2.93×10¹⁷ | 1.8492 | −0.0007 | −0.0002 | 2.5583 | −0.0003 | 0.0001 |
| −0.088 | 6.30×10¹⁷ | 3.9744 | −0.0015 | −0.0004 | 5.4988 | −0.0007 | 0.0001 |
| −0.068 | 1.34×10¹⁸ | 8.4609 | −0.0031 | −0.0008 | 11.7070 | −0.0015 | 0.0002 |
| −0.048 | 2.80×10¹⁸ | 17.6670 | −0.0063 | −0.0016 | 24.4497 | −0.0031 | 0.0005 |
| −0.028 | 5.64×10¹⁸ | 35.5628 | −0.0119 | −0.0033 | 49.2349 | −0.0063 | 0.0009 |
| −0.008 | 1.07×10¹⁹ | 67.3043 | −0.0205 | −0.0062 | 93.2493 | −0.0120 | 0.0016 |
| +0.012 | 1.86×10¹⁹ | 116.7650 | −0.0322 | −0.0106 | 161.9910 | −0.0208 | 0.0024 |
| +0.032 | 2.94×10¹⁹ | 183.4670 | −0.0498 | −0.0165 | 255.0430 | −0.0328 | 0.0031 |
| +0.052 | 4.24×10¹⁹ | 262.8490 | −0.0780 | −0.0234 | 366.3540 | −0.0471 | 0.0038 |
| +0.072 | 5.68×10¹⁹ | 349.5170 | −0.1077 | −0.0309 | 488.6040 | −0.0627 | 0.0044 |
| +0.092 | 7.21×10¹⁹ | 439.4890 | −0.1183 | −0.0387 | 616.2880 | −0.0791 | 0.0049 |
| +0.112 | 8.78×10¹⁹ | 530.4830 | −0.1089 | −0.0466 | 746.0810 | −0.0956 | 0.0055 |

Between those rows, the 1.0×10¹⁷ electrons per cm³ of a net doping of 10¹⁷ have this σ/τ, in the same unit:

```
    0.6314    -0.0002    -0.0001
   -0.0002     0.8736    -0.0001
   -0.0001    -0.0001     0.0000
```

Dividing by ne²/mₑ = 0.2818, also in that unit, gives 1/m in 1/mₑ:

```
    2.241    -0.001     0.000
   -0.001     3.100     0.000
    0.000     0.000     0.000
```

Its principal masses are 0.32 along [0 1 0], 0.45 along [1 0 0] and over 30 along [0 0 1]. The conductivity mass of grains side by side is their harmonic mean, 0.562 mₑ. The Fermi level lies 0.136 eV from the edge, inside the gap, where one parabolic band of free electrons would hold 1.29×10¹⁷ per cm³. The density-of-states mass is therefore (1.00×10¹⁷/1.29×10¹⁷)^(2/3) = 0.844 mₑ.

With four different tenths of the k-points left out of the fit, though never the two at the edges, the conductivity mass is 0.5620, 0.5618, 0.5617 and 0.5617. Its largest change, 2.9×10⁻⁴ mₑ, is taken as the error from the sampling. BoltzTraP2's four fits and sums, for both carriers, took 23 s on 4 CPUs (AMD EPYC).

Hotter carriers reach further from the edge, where a band is no longer a parabola and other valleys begin:

| Carriers | T (K) | Lightest | Middle | Heaviest | Conductivity mass | Density-of-states mass |
| --- | --- | --- | --- | --- | --- | --- |
| holes | 300 | 1.56 | 3.07 | over 30 | 3.10 | 2.57 |
| holes | 600 | 1.75 | 3.48 | over 30 | 3.49 | 2.18 |
| holes | 900 | 2.07 | 4.17 | over 30 | 4.15 | 2.01 |
| electrons | 300 | 0.323 | 0.446 | over 30 | 0.562 | 0.844 |
| electrons | 600 | 0.329 | 0.459 | over 30 | 0.575 | 0.682 |
| electrons | 900 | 0.337 | 0.473 | over 30 | 0.590 | 0.603 |

### The undoped crystal

A band holds carriers as N = 2(m kT/2πħ²)^(3/2) levels at its edge would, with m the density-of-states mass above. Heat then excites nᵢ = √(N_c N_v) exp(−E_g/2kT) of each kind. The gap is 1.128 eV, as these bands have it, and is kept at its value for atoms at rest.

| T (K) | N_c (per cm³) | N_v (per cm³) | E_g/2kT | nᵢ (per cm³) | Fermi level above the valence top (eV) |
| --- | --- | --- | --- | --- | --- |
| 300 | 1.95×10¹⁹ | 1.04×10²⁰ | 21.82 | 1.50×10¹⁰ | 0.586 |
| 600 | 4.00×10¹⁹ | 2.28×10²⁰ | 10.91 | 1.74×10¹⁵ | 0.609 |
| 900 | 6.10×10¹⁹ | 3.71×10²⁰ | 7.27 | 1.04×10¹⁷ | 0.634 |

### The Hall effect

With one kind of carrier alone, a Hall measurement gives n/r in place of the carriers' density n. With one time between collisions, the factor r is 1 for a single parabolic band, and departs from it where bands are warped or where light and heavy carriers conduct together. The sums were taken on a mesh of 105×77×25. For each carrier, S is the sum of v²(−∂f/∂E) along an axis, in 1/mₑ, and A is that of the slopes times the band's curvature in the plane of two axes, in 1/mₑ². For a field along axis 3, r₃ = A₁₂/(S₁S₂), and likewise for the others. None is given where the carriers would have to move along an axis with a mass over 3, since they would hop. A time that changes with energy would raise r. The fit and these sums took 9 s on 16 CPUs (Intel Xeon).

For electrons, axes 1, 2 and 3 lie along [0 −1 0], [−1 0 0] and [0 0 1].

| T (K) | Per cm³ | S₁ | S₂ | S₃ | A₂₃ | A₁₃ | A₁₂ | r₃ |
| --- | --- | --- | --- | --- | --- | --- | --- | --- |
| 300 | 10¹⁷ | 3.100 | 2.241 | 6.352×10⁻⁵ | 1.302×10⁻⁴ | 1.847×10⁻⁴ | 6.947 | 1.00 |
| 300 | 10¹⁹ | 3.092 | 2.232 | 5.226×10⁻⁵ | 1.056×10⁻⁴ | 1.481×10⁻⁴ | 6.905 | 1.00 |
| 300 | 10²⁰ | 3.000 | 2.129 | 2.166×10⁻⁵ | 4.697×10⁻⁵ | −1.344×10⁻⁵ | 6.392 | 1.00 |
| 600 | 10¹⁷ | 3.039 | 2.177 | 3.771×10⁻⁵ | 7.723×10⁻⁵ | 7.398×10⁻⁵ | 6.626 | 1.00 |
| 600 | 10¹⁹ | 3.032 | 2.169 | 3.485×10⁻⁵ | 7.143×10⁻⁵ | 6.122×10⁻⁵ | 6.586 | 1.00 |
| 600 | 10²⁰ | 2.942 | 2.084 | 2.505×10⁻⁵ | 5.268×10⁻⁵ | −1.754×10⁻⁵ | 6.143 | 1.00 |
| 900 | 10¹⁷ | 2.971 | 2.115 | 3.101×10⁻⁵ | 6.349×10⁻⁵ | 3.411×10⁻⁵ | 6.304 | 1.00 |
| 900 | 10¹⁹ | 2.963 | 2.107 | 2.993×10⁻⁵ | 6.130×10⁻⁵ | 2.797×10⁻⁵ | 6.265 | 1.00 |
| 900 | 10²⁰ | 2.876 | 2.031 | 2.577×10⁻⁵ | 5.241×10⁻⁵ | −4.786×10⁻⁶ | 5.864 | 1.00 |

### Limits

A mass's error bar is its largest change when a tenth of the k-points is left out of the fit. That covers the sampling alone, and not the functional or the model. Along [0 0 1] the electrons' mass is over 3, so their motion that way would be by hopping, and band transport's values along it aren't to be believed. Any open shell's filling is the one in which the run settled, and wasn't compared with others. No Boltzmann mobility is given. Moments that heat has disordered would scatter the carriers and change their bands, which this calculation leaves out. Whether the crystal can be doped is a question for its defects.

## Thermoelectric transport in CoSn4S2N2O12 (S40)

The bands are VASP's, in r²SCAN, with a Hubbard U where the polymorph has one.

The values are those of state S40, which stands for the polymorph. The bands, and any rates of scattering, are those of the calculation of the carriers.

### From the bands alone

The Seebeck coefficient S is the mean entropy that a carrier takes with it, over its charge. It depends on how the time between collisions changes with energy, and not on its size, so with few carriers, all of one kind, the bands nearly settle it. Rigid bands are filled to each doping. Two simple models show how much it hangs on the scattering: one time for all carriers, and a rate in proportion to the density of states, as sound waves give. σ/τ is the conductivity for each second of that one time. A mean S is tr(σS)/tr σ, in which each direction counts by its conductivity, so off-diagonal terms can put it outside the three entries shown. The second model's rate can turn the sign of S, which is that model's doing and no prediction. Where heat excites about as many carriers as the doping gives, electrons and holes cancel in S, which then hangs on the gap and on the ratio of their times.

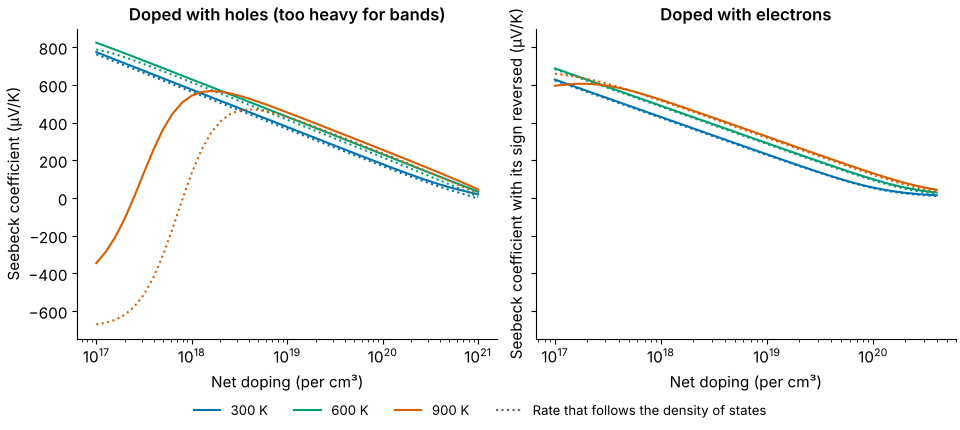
The Seebeck coefficient of CoSn4S2N2O12 (S40) from its bands alone, for grains side by side. Solid lines give every carrier the same time between collisions, and dotted ones a rate of scattering in proportion to the density of states. Where the carriers are too heavy for bands, the values are only formal.

With holes, which are too heavy for band transport, so that these are formal values, BoltzTraP2's sums give the following, with S in μV/K:

| T (K) | Net doping per cm³ | Fermi level into the band (eV) | S xx | S yy | S zz | Mean S | Mean S in the second model | σ/τ (S/(m s)) |
| --- | --- | --- | --- | --- | --- | --- | --- | --- |
| 300 | 10¹⁷ | −0.179 | +773 | +774 | +666 | +774 | +762 | 9.08×10¹⁴ |
| 300 | 3×10¹⁷ | −0.151 | +679 | +679 | +571 | +679 | +667 | 2.72×10¹⁵ |
| 300 | 10¹⁸ | −0.120 | +575 | +575 | +467 | +575 | +563 | 9.08×10¹⁵ |
| 300 | 3×10¹⁸ | −0.091 | +480 | +481 | +372 | +480 | +469 | 2.72×10¹⁶ |
| 300 | 10¹⁹ | −0.059 | +376 | +377 | +269 | +377 | +365 | 9.06×10¹⁶ |
| 300 | 3×10¹⁹ | −0.029 | +282 | +282 | +174 | +282 | +271 | 2.71×10¹⁷ |
| 300 | 10²⁰ | +0.011 | +179 | +180 | +78 | +179 | +170 | 8.90×10¹⁷ |
| 300 | 3×10²⁰ | +0.067 | +91 | +92 | +48 | +91 | +81 | 2.53×10¹⁸ |
| 300 | 10²¹ | +0.198 | +16 | +21 | +100 | +20 | −3 | 6.21×10¹⁸ |
| 600 | 10¹⁷ | −0.400 | +821 | +825 | +666 | +823 | +788 | 8.08×10¹⁴ |
| 600 | 3×10¹⁷ | −0.343 | +731 | +733 | +687 | +732 | +715 | 2.42×10¹⁵ |
| 600 | 10¹⁸ | −0.281 | +628 | +630 | +598 | +629 | +613 | 8.06×10¹⁵ |
| 600 | 3×10¹⁸ | −0.224 | +533 | +535 | +505 | +534 | +519 | 2.42×10¹⁶ |
| 600 | 10¹⁹ | −0.161 | +429 | +431 | +403 | +431 | +415 | 8.04×10¹⁶ |
| 600 | 3×10¹⁹ | −0.102 | +334 | +337 | +314 | +336 | +320 | 2.40×10¹⁷ |
| 600 | 10²⁰ | −0.032 | +230 | +233 | +230 | +232 | +216 | 7.85×10¹⁷ |
| 600 | 3×10²⁰ | +0.047 | +135 | +138 | +198 | +137 | +119 | 2.21×10¹⁸ |
| 600 | 10²¹ | +0.186 | +28 | +35 | +183 | +33 | +6 | 5.28×10¹⁸ |
| 900 | 10¹⁷ | −0.598 | −409 | −303 | −708 | −345 | −670 | 4.27×10¹⁵ |
| 900 | 3×10¹⁷ | −0.544 | +20 | +157 | −699 | +107 | −528 | 3.83×10¹⁵ |
| 900 | 10¹⁸ | −0.458 | +517 | +556 | −299 | +543 | +133 | 7.37×10¹⁵ |
| 900 | 3×10¹⁸ | −0.373 | +541 | +548 | +404 | +546 | +461 | 2.05×10¹⁶ |
| 900 | 10¹⁹ | −0.279 | +452 | +455 | +561 | +454 | +430 | 6.77×10¹⁶ |
| 900 | 3×10¹⁹ | −0.192 | +359 | +361 | +498 | +360 | +342 | 2.02×10¹⁷ |
| 900 | 10²⁰ | −0.092 | +254 | +256 | +413 | +256 | +237 | 6.56×10¹⁷ |
| 900 | 3×10²⁰ | +0.011 | +157 | +159 | +354 | +159 | +139 | 1.83×10¹⁸ |
| 900 | 10²¹ | +0.169 | +45 | +45 | +297 | +45 | +21 | 4.33×10¹⁸ |

With four different tenths of the k-points left out of the fit, the mean S at 300 K and 10¹⁹ holes per cm³ is +376.7, +376.6, +376.7 and +376.7.

With electrons, BoltzTraP2's sums give the following, with S in μV/K:

| T (K) | Net doping per cm³ | Fermi level into the band (eV) | S xx | S yy | S zz | Mean S | Mean S in the second model | σ/τ (S/(m s)) |
| --- | --- | --- | --- | --- | --- | --- | --- | --- |
| 300 | 10¹⁷ | −0.136 | −628 | −628 | −557 | −628 | −623 | 5.02×10¹⁵ |
| 300 | 3×10¹⁷ | −0.108 | −533 | −534 | −462 | −533 | −528 | 1.50×10¹⁶ |
| 300 | 10¹⁸ | −0.076 | −429 | −430 | −358 | −430 | −425 | 5.02×10¹⁶ |
| 300 | 3×10¹⁸ | −0.046 | −335 | −335 | −264 | −335 | −330 | 1.50×10¹⁷ |
| 300 | 10¹⁹ | −0.011 | −231 | −232 | −163 | −232 | −228 | 5.00×10¹⁷ |
| 300 | 3×10¹⁹ | +0.033 | −139 | −140 | −80 | −139 | −137 | 1.49×10¹⁸ |
| 300 | 10²⁰ | +0.127 | −55 | −56 | −58 | −55 | −52 | 4.82×10¹⁸ |
| 300 | 3×10²⁰ | +0.359 | −18 | −19 | −2 | −19 | −15 | 1.29×10¹⁹ |
| 600 | 10¹⁷ | −0.310 | −687 | −688 | −640 | −688 | −683 | 4.90×10¹⁵ |
| 600 | 3×10¹⁷ | −0.253 | −592 | −594 | −546 | −593 | −588 | 1.47×10¹⁶ |
| 600 | 10¹⁸ | −0.190 | −489 | −490 | −442 | −489 | −484 | 4.90×10¹⁶ |
| 600 | 3×10¹⁸ | −0.132 | −394 | −395 | −349 | −395 | −390 | 1.47×10¹⁷ |
| 600 | 10¹⁹ | −0.065 | −290 | −292 | −248 | −291 | −286 | 4.89×10¹⁷ |
| 600 | 3×10¹⁹ | +0.005 | −196 | −198 | −165 | −197 | −192 | 1.46×10¹⁸ |
| 600 | 10²⁰ | +0.121 | −99 | −100 | −107 | −100 | −94 | 4.72×10¹⁸ |
| 600 | 3×10²⁰ | +0.357 | −37 | −38 | −9 | −38 | −31 | 1.28×10¹⁹ |
| 900 | 10¹⁷ | −0.458 | −611 | −585 | −649 | −596 | −659 | 8.36×10¹⁵ |
| 900 | 3×10¹⁷ | −0.404 | −601 | −595 | −592 | −597 | −609 | 1.61×10¹⁶ |
| 900 | 10¹⁸ | −0.317 | −520 | −521 | −497 | −521 | −516 | 4.84×10¹⁶ |
| 900 | 3×10¹⁸ | −0.232 | −428 | −430 | −404 | −429 | −423 | 1.43×10¹⁷ |
| 900 | 10¹⁹ | −0.134 | −325 | −326 | −303 | −326 | −319 | 4.76×10¹⁷ |
| 900 | 3×10¹⁹ | −0.036 | −231 | −232 | −215 | −231 | −225 | 1.42×10¹⁸ |
| 900 | 10²⁰ | +0.107 | −130 | −132 | −129 | −131 | −123 | 4.61×10¹⁸ |
| 900 | 3×10²⁰ | +0.354 | −55 | −58 | −19 | −57 | −47 | 1.26×10¹⁹ |

With four different tenths of the k-points left out of the fit, the mean S at 300 K and 10¹⁹ electrons per cm³ is −231.5, −231.7, −231.5 and −231.7.

### Limits

The error bar on a Seebeck coefficient from the bands alone is its largest change when a tenth of the k-points is left out of the fit. That covers the sampling alone, and not the functional or the model. Along [0 0 1] the electrons' mass is over 3, so their motion that way would be by hopping, and band transport's values along it aren't to be believed. U − J is 2.4 eV on Co d, as fixed by matching HSE06's moment in this compound. The moments were started opposed, as in the lowest of the calculated orders that fit this cell, though those were compared in another arrangement of the atoms, and the cell ended with 0.0 μB. That state is kept at every temperature. Any open shell's filling is the one in which the run settled, and wasn't compared with others. No power factor is given. Moments that heat has disordered would scatter the carriers and change their bands, which this calculation leaves out. The holes are so heavy that they may hop, and the Seebeck coefficient of a band then doesn't apply. The bands are taken as rigid, and as they are at 0 K. Whether the crystal can be doped so far, or survives these temperatures, isn't decided here.
